# Simulated properties of Cs6SrCaEuHg2PbCl18, polymorph F4

The nominal charges in Cs6SrCaEuHg2PbCl18 are Cs +1, Sr +2, Ca +2, Eu +2, Hg +2, Pb +2 and Cl -1. A structure search gave the polymorphs and their orderings their names. “The learned potential” is the interatomic potential of that search. Our DFT code, like VASP, is a plane-wave DFT code. r²SCAN+EpsX is a hybrid whose share of exact exchange is set by the crystal's calculated ε∞. These logs supplement a report on the compound, whose other calculations supply the inputs that aren't derived here.

F4-1, one ordering of polymorph F4, as partly relaxed in r²SCAN+rVV10 with no U, in fractional coordinates:
C2; a 10.727, b 32.387, c 12.281, α 90.0, β 115.9, γ 90.0
Cs 4c 0.138 0.457 0.275
Cs 4c 0.137 0.293 0.273
Cs 4c 0.363 0.293 0.725
Cs 4c 0.362 0.458 0.723
Cs 4c 0.137 0.122 0.275
Cs 4c 0.363 0.121 0.727
Sr 4c 0.749 0.374 0.000
Ca 2b 0.500 0.208 0.500
Ca 2b 0.000 0.208 0.500
Eu 4c 0.750 0.208 0.000
Hg 2b 0.000 0.040 0.500
Hg 2b 0.500 0.375 0.500
Hg 2b 0.500 0.040 0.500
Hg 2b 0.000 0.375 0.500
Pb 4c 0.249 0.040 0.001
Cl 4c 0.250 0.374 0.500
Cl 2a 0.500 0.346 0.000
Cl 2a 0.500 0.231 0.000
Cl 2a 0.000 0.069 0.000
Cl 4c 0.752 0.040 0.499
Cl 4c 0.250 0.208 0.500
Cl 2b 0.500 0.125 0.500
Cl 4c 0.879 0.041 0.255
Cl 2b 0.500 0.457 0.500
Cl 4c 0.621 0.373 0.743
Cl 4c 0.824 0.289 0.000
Cl 2b 0.500 0.291 0.500
Cl 4c 0.376 0.208 0.253
Cl 4c 0.671 0.458 0.000
Cl 4c 0.675 0.126 0.999
Cl 2a 0.000 0.399 0.000
Cl 2a 0.000 0.184 0.000
Cl 2a 0.500 0.015 0.000
Cl 2b 0.000 0.125 0.500
Cl 4c 0.379 0.041 0.260
Cl 2b 0.000 0.457 0.500
Cl 4c 0.122 0.372 0.742
Cl 2b 0.000 0.291 0.500
Cl 4c 0.877 0.208 0.253
Cs has 10 Cl at 3.49–3.91 Å; Sr has 6 Cl at 2.81–2.86 Å; Ca has 6 Cl at 2.67–2.73 Å; Eu has 6 Cl at 2.75–2.80 Å; Hg has 6 Cl at 2.65–2.76 Å; Pb has 6 Cl at 2.81–2.90 Å.
By those neighbours, the Cs polyhedra share corners, edges and faces with one another and form a three-dimensional network; the Sr polyhedra share corners with one another and form chains; the Ca polyhedra share corners with one another and form chains; the Eu polyhedra share corners with one another and form chains; the Hg polyhedra share corners with one another and form chains; the Pb polyhedra share corners with one another and form chains. All the bonds between cations and anions together form a three-dimensional network.

F4-49, an ordering of polymorph F4, as partly relaxed in r²SCAN+rVV10 with no U, in fractional coordinates:
P1; a 10.988, b 12.232, c 17.216, α 81.8, β 71.4, γ 63.3
Cs 0.673 0.973 0.666
Cs 0.823 0.989 0.348
Cs 0.075 0.518 0.338
Cs 0.918 0.519 0.661
Cs 0.014 0.976 0.987
Cs 0.250 0.511 0.989
Cs 0.191 0.970 0.667
Cs 0.340 0.993 0.348
Cs 0.564 0.523 0.338
Cs 0.406 0.514 0.662
Cs 0.523 0.977 0.984
Cs 0.752 0.511 0.988
Sr 0.543 0.246 0.168
Sr 0.289 0.754 0.168
Ca 0.376 0.250 0.498
Ca 0.792 0.751 0.167
Eu 0.874 0.253 0.500
Eu 0.037 0.257 0.169
Hg 0.964 0.744 0.830
Hg 0.125 0.749 0.504
Hg 0.467 0.741 0.825
Hg 0.625 0.752 0.499
Pb 0.213 0.247 0.827
Pb 0.716 0.244 0.826
Cl 0.871 0.751 0.501
Cl 0.131 0.252 0.493
Cl 0.273 0.265 0.183
Cl 0.960 0.235 0.845
Cl 0.708 0.745 0.827
Cl 0.035 0.749 0.168
Cl 0.382 0.745 0.993
Cl 0.852 0.976 0.823
Cl 0.079 0.511 0.830
Cl 0.054 0.734 0.660
Cl 0.261 0.498 0.481
Cl 0.483 0.209 0.339
Cl 0.186 0.786 0.346
Cl 0.171 0.009 0.141
Cl 0.400 0.502 0.193
Cl 0.985 0.004 0.529
Cl 0.270 0.284 0.658
Cl 0.609 0.256 0.996
Cl 0.379 0.750 0.501
Cl 0.620 0.251 0.504
Cl 0.783 0.275 0.165
Cl 0.471 0.233 0.825
Cl 0.220 0.745 0.829
Cl 0.549 0.750 0.167
Cl 0.883 0.735 0.000
Cl 0.345 0.989 0.823
Cl 0.579 0.497 0.844
Cl 0.555 0.728 0.660
Cl 0.764 0.502 0.469
Cl 0.977 0.201 0.334
Cl 0.693 0.778 0.335
Cl 0.684 0.991 0.148
Cl 0.902 0.508 0.191
Cl 0.489 0.003 0.519
Cl 0.768 0.321 0.660
Cl 0.122 0.281 0.001
Cs has 10 to 12 Cl at 3.50–4.35 Å (uncounted ones from 4.22); Sr has 6 Cl at 2.79–2.91 Å; Ca has 6 Cl at 2.64–2.76 Å; Eu has 6 Cl at 2.71–2.78 Å; Hg has 6 Cl at 2.54–2.82 Å; Pb has 6 Cl at 2.76–2.93 Å.
By those neighbours, the Cs polyhedra share corners, edges and faces with one another and form a three-dimensional network; the Sr polyhedra share corners with one another and form isolated groups; no two Ca share an anion; the Eu polyhedra share corners with one another and form isolated groups; the Hg polyhedra share corners with one another and form chains; the Pb polyhedra share corners with one another and form chains. All the bonds between cations and anions together form a three-dimensional network.

A calculation below may use another cell or other axes, or relax the structure again.

## Magnetism of Cs6SrCaEuHg2PbCl18, polymorph F4

These runs look for the magnetic ground state. They fix a Hubbard U, try several fillings of the open shells, and go on to compare spin orders where there are any to compare.

Starting structure, polymorph F4 (state F4-316), from a relaxation in r²SCAN+rVV10 that didn't meet its tolerances
atoms  volume (Å³ an atom)
60     32.198

Our DFT code, linear response in r²SCAN+U, polymorph F4, in a first state, with U in = Eu 4.0 eV, cell repeated 1×1×1
Crystal: 60 atoms, lattice volume = 1931.855 Å³
Eu (atom 52 and its equivalents): n₀ = 6.8762, χ₀ = -1.7181 eV⁻¹, χ = -0.1169 eV⁻¹, U = 8.096 eV
Eu (atom 53 and its equivalents): n₀ = 6.8555, χ₀ = -1.8860 eV⁻¹, χ = -0.1188 eV⁻¹, U = 8.009 eV

Our DFT code, linear response in r²SCAN+U, polymorph F4, in the lowest state of an earlier search, with U in = Eu 8.05 eV, cell repeated 1×1×1
Crystal: 60 atoms, lattice volume = 1931.855 Å³
Eu (atom 52 and its equivalents): n₀ = 7.0046, χ₀ = -0.0051 eV⁻¹, χ = -0.0049 eV⁻¹, U = 6.529 eV
Eu (atom 53 and its equivalents): n₀ = 7.0056, χ₀ = -0.0044 eV⁻¹, χ = -0.0043 eV⁻¹, U = 6.179 eV

Mean energy of the shell's filled levels (eV), polymorph F4, and the U at which r²SCAN+U meets HSE06: U in + (HSE06 − at U in) / (at U in + 1 − at U in)
element  measured from                       HSE06  at U in  at U in + 1  U (eV)
Eu       the mean of the filled Cl p levels  3.271  2.039    1.551        5.52

Our DFT code, linear response in r²SCAN+U, polymorph F4, in the lowest state of an earlier search, with U in = Eu 5.52 eV, cell repeated 1×1×1
Crystal: 60 atoms, lattice volume = 1931.855 Å³
Eu (atom 52 and its equivalents): n₀ = 6.9721, χ₀ = -0.5593 eV⁻¹, χ = -0.0868 eV⁻¹, U = 9.755 eV
Eu (atom 53 and its equivalents): n₀ = 6.9549, χ₀ = -1.0499 eV⁻¹, χ = -0.0995 eV⁻¹, U = 9.130 eV

Our DFT code, linear response in r²SCAN+U, polymorph F4, in the lowest state of the search below, with U in = Eu 9.44 eV, cell repeated 1×1×1
Crystal: 60 atoms, lattice volume = 1931.855 Å³
Eu (atom 52 and its equivalents): n₀ = 7.0051, χ₀ = -0.0037 eV⁻¹, χ = -0.0037 eV⁻¹, U = 5.342 eV
Eu (atom 53 and its equivalents): n₀ = 7.0057, χ₀ = -0.0034 eV⁻¹, χ = -0.0033 eV⁻¹, U = 5.238 eV

Mean energy of the shell's filled levels (eV), polymorph F4, and the U at which r²SCAN+U meets HSE06: U in + (HSE06 − at U in) / (at U in + 1 − at U in)
element  measured from                       HSE06  at U in  at U in + 1  U (eV)
Eu       the mean of the filled Cl p levels  3.271  1.36     0.868        5.56



Occupation-matrix control in r²SCAN+U, polymorph F4, Eu with 7 electrons: 1 of 1 starts converged (its two orbital bases give 1 distinct high-spin filling), and the lowest 1 are listed
start                                              above lowest (eV an ion)  gap (eV)  moments (μB)
↑ x3 y3 z3 x(y2-z2) y(z2-x2) z(x2-y2) xyz, ↓ none  0.0000                    1.33      Eu +6.87,+6.86

The routes to the ground state at that U, polymorph F4. Each is named for its start, which the run is free to leave. The fillings tried have the nominal charge's count of electrons, or one within an electron of it. Where none of them beat the state that the search began with, an element's lowest filling is that state's
route                          E (eV)         gap (eV)  moments (μB)
lowest of all                  -214828.25535  1.427     Eu +6.87,-6.86
each element's lowest filling  -214828.25465  1.327     Eu +6.87,+6.86
Our code's search              -214828.25535  1.427     Eu +6.87,-6.86
U-ramping                      not converged            none

The state that goes on, after relaxation of the cell and atoms in r²SCAN+U+D4, polymorph F4
state      atoms  volume (Å³ an atom)  space group  E (eV)         gap (eV)  moments (μB)
filling 1  60     32.614               P1           -214832.58508  2.212     Eu +6.88,+6.88

The primitive cell to which the supercells and wavevectors below refer, and its spins, polymorph F4
a =  10.8747   0.0100  -0.0087  (Å; length 10.875)
b =   5.4288  11.1074  -0.0057  (Å; length 12.363)
c =   5.3995  -0.0086  16.2035  (Å; length 17.079)
element  fractional position   moment (μB)
Eu       0.9584 0.7562 0.8285  +6.88
Eu       0.4586 0.7449 0.8351  +6.88

Collinear spin orders in r²SCAN+U, polymorph F4: the lowest 10 of 10, each against parallel spins in its own supercell (rows of the matrix on the primitive cell)
supercell    spins  above parallel (meV a primitive cell)  gap (eV)
100/010/001  ud     -0.780                                 2.12
100/011/002  uddu   -0.717                                 2.22
101/010/002  uudd   -0.422                                 2.12
101/011/002  uddu   -0.415                                 2.12
100/010/002  uuud   -0.390                                 2.11
101/010/002  uuud   -0.389                                 2.11
100/011/002  uuud   -0.384                                 2.22
101/011/002  uudd   -0.370                                 2.12
101/010/002  uddu   -0.365                                 2.12
100/011/002  uudd   -0.050                                 2.22

The order that is called the lowest from here on, polymorph F4
ud in 100/010/001

Heisenberg fit, E = −Σ J s·s′ over pairs of unit spins within 13.67 Å, polymorph F4: 10 orders, rms energy 0.469 meV, rms miss of an order that is left out 0.006 meV
pair   distance (Å)  pairs a cell  J (meV)  error (meV)
Eu–Eu  5.42–5.42     1             -0.182   0.001
Eu–Eu  5.46–5.46     1             -0.179   0.001
Eu–Eu  10.87–10.87   2             -0.002   0.000
Eu–Eu  10.98–10.98   1             -0.001   0.001
Eu–Eu  11.23–11.23   1             -0.027   0.001
Eu–Eu  12.36–12.36   4             0.001    0.000

Our DFT code, HSE06, polymorph F4, the lowest order, run in supercell 100/011/002
Crystal: 120 atoms, lattice volume = 3913.737 Å³
Magnetization: 0.0000 μB (542.0000 up, 542.0000 down)
Absolute magnetization: 28.3357 μB (∫|ρ↑−ρ↓|, with the PAW one-centre terms)
E sigma→0 (E₀):  -428918.739351 eV

Our DFT code, HSE06, polymorph F4, a rival (uddu in 100/011/002), run in supercell 100/011/002
Crystal: 120 atoms, lattice volume = 3913.737 Å³
Magnetization: 0.0000 μB (542.0000 up, 542.0000 down)
Absolute magnetization: 28.3346 μB (∫|ρ↑−ρ↓|, with the PAW one-centre terms)
E sigma→0 (E₀):  -428918.739438 eV

That rival above the lowest order, polymorph F4. It is the closest among the orders that fit one supercell with the lowest, kept their moments before the hybrid and differ from it in the fitted pairs' alignments. The hybrid's difference is rounded to a hundredth of a meV
functional  meV a primitive cell
r²SCAN+U    0.063
HSE06       -0.040

Classical Monte Carlo on the fitted couplings, without anisotropy, polymorph F4. The order parameter m is the root of the spins' share in their strongest wavevector, and the other columns are the largest cell's. χ is from the net moment's mean square with nothing subtracted, so in a cell with a net moment it grows with the cell
T (K)   m, 384 spins  m, 1440 spins  m, 4480 spins  C (k_B a spin)  χ (μB/T a spin)  net moment / saturation  wavevector
0.0579  0.758         0.635          0.644          0.91            2.12             0.001                    0 0 0.3
0.0768  0.631         0.680          0.518          1.01            2.13             0.002                    0 0 0.4
0.102   0.721         0.650          0.561          0.96            2.39             0.002                    0 0 0.1
0.135   0.780         0.633          0.529          1.04            2.39             0.002                    0 0 0.1
0.18    0.734         0.568          0.553          1.10            2.22             0.003                    0 0 0.2
0.238   0.637         0.530          0.486          1.04            2.48             0.003                    0 0 0.3
0.316   0.615         0.489          0.397          1.36            2.52             0.004                    0 0 0.1
0.42    0.545         0.426          0.309          1.31            2.64             0.004                    0 0 0.4
0.557   0.379         0.238          0.161          1.20            2.95             0.005                    0 0 0.2
0.739   0.268         0.160          0.101          0.99            3.08             0.006                    0 0 0.2
0.981   0.213         0.128          0.077          0.86            3.21             0.007                    0 0 0.1

Peaks in that Monte Carlo, polymorph F4
spins  peak of m's variance (K)  maximum of smoothed C (K)  its height (k_B a spin)
384    0.14                      0.519                      1.34
1440   0.2                       0.42                       1.38
4480   0.19                      0.484                      1.32
peak of m's variance for 8 sets of couplings drawn from the fit's errors, each cooled through half as many temperatures, 384 spins (K): 0.15, 0.08, 0.03, 0.03, 0.15, 0.03, 0.11, 0.09
their standard deviation (K): 0.05
m at the lowest temperature (0.0306 K), from the smallest cell to the largest: 0.788, 0.569, 0.599
the largest cell's strongest wavevector at the 26 temperatures below the peak: 0 0 0.2 at 7; 0 0 0.4 at 7; 0 0 0.1 at 6; 0 0 0.3 at 5; others at 1
its highest m there: 0.644, too low to establish an order with one wavevector

The lowest order after its own relaxation in r²SCAN+U+D4, polymorph F4
state         atoms  volume (Å³ an atom)  space group  E (eV)         gap (eV)  moments (μB)
lowest order  60     32.614               P1           -214832.58585  2.218     Eu +6.88,-6.88



Our DFT code, the lowest of the runs with spin–orbit coupling, polymorph F4. Fully relativistic potentials give this energy a zero of its own
Magnetization: |M| = 0.0001 μB,  M = (-0.0000, -0.0000, -0.0000) μB
E sigma→0 (E₀):  -214448.615842 eV
--- Hubbard shell moments (per corrected site; Tr N in electrons; μ in μ_B) ---
  shell 0 (Eu): Tr N=7.0050  μ_S=(-2.9674, +0.8567, -6.2362)  μ_L=(-0.0034, +0.0010, -0.0074)  μ=(-2.9708, +0.8577, -6.2436)
  shell 1 (Eu): Tr N=7.0055  μ_S=(+2.9675, -0.8567, +6.2363)  μ_L=(+0.0036, -0.0010, +0.0074)  μ=(+2.9711, -0.8577, +6.2437)

Our DFT code, high-frequency dielectric tensor by linear response in HSE06, polymorph F4, and the hybrid's share of exact exchange
  2.966   -0.016   -0.008
 -0.016    2.898   -0.002
 -0.008   -0.002    2.990
3 / trace = 3 / 8.854 = 0.339
Our DFT code warned that the k-mesh looks too coarse for this response.

### Limits

An order is the lowest only among the collinear ones that were tried, and on the one state of the open shells that they started from. Any temperature is for classical spins with fitted couplings. For an open f shell that isn't half filled, those leave out the shell's large anisotropy, and the temperature is no prediction.

## Charges and bonding of Cs6SrCaEuHg2PbCl18 in polymorph F4

Values are weighted means over 3 orderings of this polymorph, ordering F4-1 (C2) (57%), ordering F4-49 (P1) (42%) and ordering F4-316 (P1) (1%), which together stand for 100% of its weight at 300 K. Each one's share includes the orderings that it stands for, which have no DFT of their own. Their spin orders differ, so the means and the spread mix the effect of that with the effect of the atoms' order.

Bader's analysis divides space at the surfaces across which the electron density has no gradient, so that each nucleus has a basin. The basins were found in the density of all electrons, rebuilt from the projector-augmented waves, with the weights of Yu and Trinkle in critic2. The smooth valence density was then added up in them, since a grid can't resolve the cusps at the nuclei.

### Ordering F4-1 (C2)

The cell has 60 atoms, and these vectors in Å, which fix the axes x, y and z and all fractional coordinates: a₁ = (10.7267, 0.0000, 0.0017); a₂ = (-5.3592, 0.0000, 11.0500); a₃ = (5.3634, -16.1937, 0.0008). The density is that of r²SCAN+rVV10 in VASP at 600 eV, on a 4×3×2 mesh of k-points, and is tabulated on a grid of 160×180×250 points. A Hubbard U − J of 5.7 eV on the f shell of Eu is added, as calculated in VASP for this composition, chosen within the range tried to match HSE06's gap, and the structure is kept as it was relaxed, without a U and with the relaxation's own spins. That relaxation ended with no gap. The spins are parallel, as in the relaxation, which need not be the lowest order.

```
       N       E                     dE             d eps       ncg     rms          rms(c)
DAV:   1     0.811207472671E+04    0.81121E+04   -0.24418E+05 18000   0.172E+03
DAV:   2     0.114665393624E+04   -0.69654E+04   -0.65503E+04 18090   0.576E+02
DAV:   3    -0.928252464015E+03   -0.20749E+04   -0.19438E+04 27870   0.325E+02
DAV:   4    -0.122651563775E+04   -0.29826E+03   -0.29416E+03 28725   0.146E+02
DAV:   5    -0.124686986442E+04   -0.20354E+02   -0.20208E+02 29670   0.444E+01
DAV:   6    -0.124814472261E+04   -0.12749E+01   -0.12697E+01 29010   0.114E+01    0.746E+01
DAV:   7    -0.109837668041E+04    0.14977E+03   -0.38220E+01 24855   0.310E+01    0.527E+01
DAV:   8    -0.109354509595E+04    0.48316E+01   -0.22529E+01 29295   0.154E+01    0.396E+01
DAV:   9    -0.109314813885E+04    0.39696E+00   -0.52889E+00 28515   0.563E+00    0.381E+01
DAV:  10    -0.109325496010E+04   -0.10682E+00   -0.65618E-01 30825   0.237E+00    0.273E+01
DAV:  11    -0.109443335706E+04   -0.11784E+01   -0.58432E+00 25260   0.486E+00    0.324E+01
DAV:  12    -0.109397406364E+04    0.45929E+00   -0.89007E-01 26610   0.225E+00    0.286E+01
DAV:  13    -0.109509976949E+04   -0.11257E+01   -0.32281E+00 29580   0.229E+00    0.199E+01
DAV:  14    -0.109506278601E+04    0.36983E-01   -0.10702E-01 25560   0.679E-01    0.206E+01
DAV:  15    -0.109467500536E+04    0.38778E+00   -0.48624E-02 30810   0.984E-01    0.249E+01
DAV:  16    -0.109463357641E+04    0.41429E-01   -0.22531E+00 26625   0.469E+00    0.155E+01
DAV:  17    -0.109384783572E+04    0.78574E+00   -0.11584E+00 28665   0.443E+00    0.150E+01
DAV:  18    -0.109322460990E+04    0.62323E+00   -0.52972E-01 27975   0.530E+00    0.147E+01
DAV:  19    -0.109310409147E+04    0.12052E+00   -0.25976E-01 29400   0.172E+00    0.146E+01
DAV:  20    -0.109312056316E+04   -0.16472E-01   -0.26687E-02 27060   0.423E-01    0.142E+01
DAV:  21    -0.109311019693E+04    0.10366E-01   -0.42732E-03 32385   0.199E-01    0.141E+01
DAV:  22    -0.109321703165E+04   -0.10683E+00   -0.16631E-01 25440   0.199E+00    0.952E+00
DAV:  23    -0.109366894710E+04   -0.45192E+00   -0.40596E+00 24600   0.255E+00    0.127E+01
DAV:  24    -0.109359257190E+04    0.76375E-01   -0.94550E-02 25380   0.117E+00    0.102E+01
DAV:  25    -0.109351970302E+04    0.72869E-01   -0.59192E-02 25410   0.267E+00    0.716E+00
DAV:  26    -0.109371748127E+04   -0.19778E+00   -0.12449E+00 24960   0.134E+01    0.978E+00
DAV:  27    -0.109377231612E+04   -0.54835E-01   -0.96647E-01 27675   0.221E+00    0.565E+00
DAV:  28    -0.109376747410E+04    0.48420E-02   -0.14037E-01 27630   0.118E+00    0.215E+00
DAV:  29    -0.109382917376E+04   -0.61700E-01   -0.78625E-02 27120   0.445E-01    0.428E+00
DAV:  30    -0.109381074894E+04    0.18425E-01   -0.20768E-02 26265   0.950E-01    0.473E+00
DAV:  31    -0.109382008141E+04   -0.93325E-02   -0.30579E-02 29205   0.693E-01    0.527E+00
DAV:  32    -0.109383897448E+04   -0.18893E-01   -0.29636E-02 27045   0.721E-01    0.526E+00
DAV:  33    -0.109382607447E+04    0.12900E-01   -0.33720E-02 28500   0.668E-01    0.418E+00
DAV:  34    -0.109379781640E+04    0.28258E-01   -0.22242E-02 25680   0.693E-01    0.328E+00
DAV:  35    -0.109379594361E+04    0.18728E-02   -0.29362E-02 28110   0.515E-01    0.318E+00
DAV:  36    -0.109379825581E+04   -0.23122E-02   -0.17391E-02 26265   0.457E-01    0.227E+00
DAV:  37    -0.109379555109E+04    0.27047E-02   -0.18489E-02 27105   0.318E-01    0.210E+00
DAV:  38    -0.109379374097E+04    0.18101E-02   -0.11970E-02 26715   0.290E-01    0.123E+00
DAV:  39    -0.109379545617E+04   -0.17152E-02   -0.28381E-03 28425   0.162E-01    0.135E+00
DAV:  40    -0.109379776766E+04   -0.23115E-02   -0.19975E-03 26895   0.176E-01    0.149E+00
DAV:  41    -0.109379934841E+04   -0.15807E-02   -0.33478E-03 27750   0.178E-01    0.147E+00
DAV:  42    -0.109379890478E+04    0.44363E-03   -0.13208E-03 29460   0.104E-01    0.126E+00
DAV:  43    -0.109379809231E+04    0.81247E-03   -0.93849E-04 20730   0.134E-01    0.105E+00
DAV:  44    -0.109379846013E+04   -0.36782E-03   -0.16958E-03 27180   0.903E-02    0.761E-01
DAV:  45    -0.109379865082E+04   -0.19069E-03   -0.13460E-03 23055   0.972E-02    0.656E-01
DAV:  46    -0.109379879320E+04   -0.14238E-03   -0.22044E-03 24870   0.108E-01    0.434E-01
DAV:  47    -0.109379884648E+04   -0.53278E-04   -0.20529E-04 21480   0.315E-02    0.385E-01
DAV:  48    -0.109379886785E+04   -0.21373E-04   -0.21142E-05 14640   0.159E-02    0.363E-01
DAV:  49    -0.109379865136E+04    0.21650E-03   -0.21416E-04 14505   0.335E-02    0.323E-01
DAV:  50    -0.109379869891E+04   -0.47556E-04   -0.27898E-05 13680   0.189E-02    0.323E-01
DAV:  51    -0.109379866320E+04    0.35712E-04   -0.21205E-05 12285   0.160E-02    0.325E-01
DAV:  52    -0.109379889027E+04   -0.22707E-03   -0.84563E-04 16080   0.628E-02    0.410E-01
DAV:  53    -0.109379883008E+04    0.60188E-04   -0.59837E-05 15420   0.217E-02    0.378E-01
DAV:  54    -0.109379891934E+04   -0.89261E-04   -0.57573E-05 12270   0.232E-02    0.405E-01
DAV:  55    -0.109379891507E+04    0.42697E-05   -0.10108E-05 11640   0.133E-02
   1 F= -.10937989E+04 E0= -.10937736E+04  d E =-.505345E-01  mag=    13.5864
```

This is critic2's table, with the atoms in order of atomic number. Volumes are in bohr³, each of 0.14818 Å³. The last column has the valence electrons in each basin, and the columns cp, ncp and mult, which label the sites, aren't used. Nor are Pop and Lap, the sums of the whole density and its Laplacian, which the cusps spoil.

```
* Integrated atomic properties
# Integrable properties 1 to 4
# Id   cp   ncp   Name  Z   mult     Volume            Pop             Lap          electrons
  1    1    1      Cl   17  --   2.03149596E+02  1.95765657E+01  2.31989831E+01  7.63117498E+00
  2    2    2      Cl   17  --   2.43283469E+02  1.78389694E+01 -4.78493238E+01  7.82309878E+00
  3    3    3      Cl   17  --   2.39205224E+02  1.80116570E+01 -1.23407675E+01  7.79435951E+00
  4    4    4      Cl   17  --   2.31516427E+02  1.77162331E+01  1.22318622E+01  7.72270653E+00
  5    5    5      Cl   17  --   2.02685881E+02  1.77524592E+01 -5.15349869E+00  7.62526442E+00
  6    6    6      Cl   17  --   2.27085902E+02  1.83508601E+01  5.79526275E-01  7.82063328E+00
  7    7    7      Cl   17  --   2.16815999E+02  1.76500032E+01  1.55209294E+00  7.74299767E+00
  8    8    8      Cl   17  --   2.26912907E+02  1.75953235E+01 -1.42155556E+00  7.67680590E+00
  9    9    8      Cl   17  --   2.26904497E+02  1.81758494E+01 -8.29236311E-01  7.67677045E+00
  10   10   9      Cl   17  --   2.03831764E+02  1.81436035E+01 -4.41133960E+00  7.62376477E+00
  11   11   10     Cl   17  --   2.32852567E+02  1.77627203E+01  1.56560848E+00  7.72266234E+00
  12   12   11     Cl   17  --   2.40270609E+02  1.78726544E+01 -1.01321104E+00  7.80842501E+00
  13   13   12     Cl   17  --   2.13657546E+02  1.74608537E+01 -6.99036726E-01  7.73350167E+00
  14   14   13     Cl   17  --   2.44407146E+02  1.76332627E+01  5.24348807E-01  7.81551751E+00
  15   15   13     Cl   17  --   2.44430914E+02  1.79159144E+01  7.58626292E-01  7.81555444E+00
  16   16   10     Cl   17  --   2.32852793E+02  1.77506879E+01  8.35385623E-01  7.72264621E+00
  17   17   14     Cl   17  --   2.42477999E+02  1.78901626E+01 -6.00302598E+00  7.77086687E+00
  18   18   15     Cl   17  --   2.37012620E+02  1.76290761E+01 -4.20108449E+00  7.76736268E+00
  19   19   1      Cl   17  --   2.03152736E+02  1.89670673E+01  2.34576770E+01  7.63118211E+00
  20   20   16     Cl   17  --   2.47070817E+02  1.76863087E+01 -6.90540262E+01  7.82513682E+00
  21   21   17     Cl   17  --   2.39868806E+02  1.77444850E+01 -6.54084718E+00  7.79458013E+00
  22   22   18     Cl   17  --   2.35571707E+02  1.74695840E+01  1.60548585E+01  7.72599050E+00
  23   23   5      Cl   17  --   2.02686788E+02  1.80706547E+01  1.90168751E+01  7.62526549E+00
  24   24   6      Cl   17  --   2.27093497E+02  1.83464898E+01  1.92631025E+00  7.82065141E+00
  25   25   19     Cl   17  --   2.15787869E+02  1.77326720E+01 -8.01881434E-02  7.74339865E+00
  26   26   20     Cl   17  --   2.26656388E+02  1.73384155E+01  6.69759968E-01  7.66459823E+00
  27   27   20     Cl   17  --   2.26666317E+02  1.77075157E+01  1.37663657E+00  7.66463253E+00
  28   28   21     Cl   17  --   2.04595492E+02  1.80667943E+01  1.04259448E+00  7.62299924E+00
  29   29   22     Cl   17  --   2.33181460E+02  1.75908601E+01  2.19196531E-01  7.72142906E+00
  30   30   11     Cl   17  --   2.40282876E+02  1.75351931E+01  4.48168940E+00  7.80846059E+00
  31   31   23     Cl   17  --   2.14009084E+02  1.74473609E+01  1.35966089E+00  7.73389585E+00
  32   32   24     Cl   17  --   2.44230069E+02  1.76525702E+01  8.45488060E-01  7.81545508E+00
  33   33   24     Cl   17  --   2.44206745E+02  1.77752860E+01  7.93153346E-01  7.81542005E+00
  34   34   22     Cl   17  --   2.33182540E+02  1.76183603E+01  1.72560765E+00  7.72144720E+00
  35   35   14     Cl   17  --   2.42551405E+02  1.88151611E+01 -8.21565931E+00  7.77114961E+00
  36   36   15     Cl   17  --   2.36959682E+02  1.81733702E+01  2.69700203E+00  7.76716703E+00
  37   37   25     Ca   20  --   8.66584011E+01  1.89702553E+01 -1.77455200E+00  8.42035395E+00
  38   38   26     Ca   20  --   8.66218959E+01  1.91785570E+01 -2.26882143E+00  8.42058277E+00
  39   39   27     Sr   38  --   1.23089399E+02  3.62455018E+01 -6.04330764E+00  8.39315206E+00
  40   40   27     Sr   38  --   1.23165510E+02  7.45638567E+01  1.09700813E+02  8.39354279E+00
  41   41   28     Cs   55  --   2.68333251E+02  5.21253461E+01 -4.53122439E-01  8.11703452E+00
  42   42   29     Cs   55  --   2.64678200E+02  5.32214044E+01  2.14161324E+00  8.12043069E+00
  43   43   30     Cs   55  --   2.63853776E+02  5.21012568E+01  7.96139514E-02  8.12081200E+00
  44   44   31     Cs   55  --   2.67521749E+02  6.19141151E+01  2.09357243E+01  8.11806592E+00
  45   45   32     Cs   55  --   2.65955221E+02  5.25523337E+01 -6.21323643E-01  8.11897310E+00
  46   46   33     Cs   55  --   2.67045278E+02  5.23298373E+01  3.12199149E+00  8.11849267E+00
  47   47   31     Cs   55  --   2.67524284E+02  5.28009241E+01  6.29276359E+00  8.11807076E+00
  48   48   30     Cs   55  --   2.63852759E+02  5.20040718E+01 -3.94426124E-01  8.12080951E+00
  49   49   29     Cs   55  --   2.64676508E+02  5.28860376E+01  2.96995729E+00  8.12042826E+00
  50   50   28     Cs   55  --   2.68335899E+02  5.21483672E+01 -4.38406392E-01  8.11703986E+00
  51   51   33     Cs   55  --   2.67048278E+02  5.26462466E+01  4.31117042E+00  8.11850072E+00
  52   52   32     Cs   55  --   2.65958264E+02  5.25670954E+01 -6.13398472E-01  8.11897868E+00
  53   53   34     Eu   63  --   1.28100953E+02  6.17364646E+01  8.30345946E+00  1.53182512E+01
  54   54   34     Eu   63  --   1.28134210E+02  6.19995809E+01 -3.80796839E+00  1.53182078E+01
  55   55   35     Hg   80  --   1.36733970E+02  7.88859655E+01 -7.36687158E+00  1.91212904E+01
  56   56   36     Hg   80  --   1.33715205E+02  7.81013243E+01 -2.42516855E+01  1.90736532E+01
  57   57   37     Hg   80  --   1.36708608E+02  7.88878088E+01 -4.04466721E+00  1.91230884E+01
  58   58   38     Hg   80  --   1.33751020E+02  7.74605266E+01 -1.92265165E+01  1.90734405E+01
  59   59   39     Pb   82  --   1.57817961E+02  8.40541219E+01 -2.57008005E+01  1.46750628E+01
  60   60   39     Pb   82  --   1.57692584E+02  7.79236423E+01 -9.95138179E+00  1.46747674E+01
------------------------------------------------------------------------------------------------
  Sum                            1.29540813E+04  2.03176965E+03 -3.98969746E-11  5.46000003E+02
```

critic2 took 17.2 s, reading the grids included, with 16 threads (Intel(R) Xeon(R) Processor).

The basins hold 546.000 of the cell's 546 valence electrons, and fill 1919.60 of its 1919.60 Å³. An atom's charge is the valence count that the calculation gives it, less the electrons N in its basin. Its radius is that of a sphere of the basin's volume.

The moments are sums of VASP's spin density in soft-edged spheres round the atoms, as large as can be without overlapping (radii Eu 1.25 Å). They miss the spin between the spheres, so they can lie below VASP's projected moments.

| Site | Atoms | Fractional position | Valence | N | Charge (e) | Volume (Å³) | Radius (Å) | Moment in a sphere (μB) |
| --- | --- | --- | --- | --- | --- | --- | --- | --- |
| Cs1 | 2 | 0.596 0.275 0.085 | 9 | 8.117 | +0.883 | 39.76 | 2.12 | 0.00, 0.00 |
| Cs2 | 2 | 0.430 0.273 0.413 | 9 | 8.120 | +0.880 | 39.22 | 2.11 | 0.00, 0.00 |
| Cs3 | 2 | 0.655 0.725 0.415 | 9 | 8.121 | +0.879 | 39.10 | 2.11 | 0.00, 0.00 |
| Cs4 | 2 | 0.820 0.723 0.084 | 9 | 8.118 | +0.882 | 39.64 | 2.12 | 0.00, 0.00 |
| Cs5 | 2 | 0.259 0.275 0.756 | 9 | 8.119 | +0.881 | 39.41 | 2.11 | 0.00, 0.00 |
| Cs6 | 2 | 0.483 0.727 0.758 | 9 | 8.118 | +0.882 | 39.57 | 2.11 | 0.00, 0.00 |
| Sr | 2 | 0.123 0.000 0.252 | 10 | 8.393 | +1.607 | 18.25 | 1.63 | 0.00, 0.00 |
| Ca1 | 1 | 0.708 0.500 0.585 | 10 | 8.420 | +1.580 | 12.84 | 1.45 | 0.00 |
| Ca2 | 1 | 0.208 0.500 0.584 | 10 | 8.421 | +1.579 | 12.84 | 1.45 | 0.00 |
| Eu | 2 | 0.958 0.000 0.585 | 17 | 15.318 | +1.682 | 18.99 | 1.65 | +6.72, +6.72 |
| Hg1 | 1 | 0.040 0.500 0.920 | 20 | 19.121 | +0.879 | 20.26 | 1.69 | 0.00 |
| Hg2 | 1 | 0.875 0.500 0.250 | 20 | 19.074 | +0.926 | 19.81 | 1.68 | 0.00 |
| Hg3 | 1 | 0.540 0.500 0.920 | 20 | 19.123 | +0.877 | 20.26 | 1.69 | 0.00 |
| Hg4 | 1 | 0.375 0.500 0.250 | 20 | 19.073 | +0.927 | 19.82 | 1.68 | 0.00 |
| Pb | 2 | 0.289 0.001 0.919 | 16 | 14.675 | +1.325 | 23.38 | 1.77 | 0.00, 0.00 |
| Cl1 | 2 | 0.624 0.500 0.252 | 7 | 7.631 | -0.631 | 30.10 | 1.93 | 0.00, 0.00 |
| Cl2 | 1 | 0.846 0.000 0.307 | 7 | 7.823 | -0.823 | 36.05 | 2.05 | 0.00 |
| Cl3 | 1 | 0.731 0.000 0.537 | 7 | 7.794 | -0.794 | 35.45 | 2.04 | -0.02 |
| Cl4 | 1 | 0.069 0.000 0.862 | 7 | 7.723 | -0.723 | 34.31 | 2.02 | 0.00 |
| Cl5 | 2 | 0.792 0.499 0.919 | 7 | 7.625 | -0.625 | 30.04 | 1.93 | 0.00, 0.00 |
| Cl6 | 2 | 0.458 0.500 0.584 | 7 | 7.821 | -0.821 | 33.65 | 2.00 | 0.00, 0.00 |
| Cl7 | 1 | 0.625 0.500 0.750 | 7 | 7.743 | -0.743 | 32.13 | 1.97 | 0.00 |
| Cl8 | 2 | 0.920 0.255 0.917 | 7 | 7.677 | -0.677 | 33.62 | 2.00 | 0.00, 0.00 |
| Cl9 | 1 | 0.957 0.500 0.087 | 7 | 7.624 | -0.624 | 30.20 | 1.93 | 0.00 |
| Cl10 | 2 | 0.993 0.743 0.255 | 7 | 7.723 | -0.723 | 34.51 | 2.02 | 0.00, 0.00 |
| Cl11 | 2 | 0.113 0.000 0.421 | 7 | 7.808 | -0.808 | 35.61 | 2.04 | -0.01, -0.01 |
| Cl12 | 1 | 0.791 0.500 0.419 | 7 | 7.734 | -0.734 | 31.66 | 1.96 | 0.00 |
| Cl13 | 2 | 0.584 0.253 0.584 | 7 | 7.816 | -0.816 | 36.22 | 2.05 | -0.01, -0.01 |
| Cl14 | 2 | 0.129 0.000 0.085 | 7 | 7.771 | -0.771 | 35.94 | 2.05 | 0.00, 0.00 |
| Cl15 | 2 | 0.802 0.999 0.747 | 7 | 7.767 | -0.767 | 35.12 | 2.03 | -0.01, -0.01 |
| Cl16 | 1 | 0.399 0.000 0.203 | 7 | 7.825 | -0.825 | 36.61 | 2.06 | 0.00 |
| Cl17 | 1 | 0.184 0.000 0.632 | 7 | 7.795 | -0.795 | 35.54 | 2.04 | -0.02 |
| Cl18 | 1 | 0.515 0.000 0.970 | 7 | 7.726 | -0.726 | 34.91 | 2.03 | 0.00 |
| Cl19 | 1 | 0.125 0.500 0.750 | 7 | 7.743 | -0.743 | 31.98 | 1.97 | 0.00 |
| Cl20 | 2 | 0.420 0.260 0.917 | 7 | 7.665 | -0.665 | 33.59 | 2.00 | 0.00, 0.00 |
| Cl21 | 1 | 0.457 0.500 0.087 | 7 | 7.623 | -0.623 | 30.32 | 1.93 | 0.00 |
| Cl22 | 2 | 0.494 0.742 0.255 | 7 | 7.721 | -0.721 | 34.55 | 2.02 | 0.00, 0.00 |
| Cl23 | 1 | 0.291 0.500 0.419 | 7 | 7.734 | -0.734 | 31.71 | 1.96 | 0.00 |
| Cl24 | 2 | 0.085 0.253 0.584 | 7 | 7.815 | -0.815 | 36.19 | 2.05 | -0.01, -0.01 |

For an error bar the charges were found again in r²SCAN+U with lighter settings: 500 eV, a 1×1×1 mesh, a grid of 128×150×216 points and no rVV10.

```
* Integrated atomic properties
# Integrable properties 1 to 4
# Id   cp   ncp   Name  Z   mult     Volume            Pop             Lap          electrons
  1    1    1      Cl   17  --   2.02781720E+02  1.75291389E+01  1.38570037E+03  7.62579132E+00
  2    2    2      Cl   17  --   2.43018238E+02  1.73490223E+01 -4.72019953E+01  7.82129948E+00
  3    3    3      Cl   17  --   2.39096386E+02  1.78632335E+01 -5.74484574E+00  7.79949261E+00
  4    4    4      Cl   17  --   2.32085252E+02  2.11527937E+01 -9.36677401E+00  7.74687959E+00
  5    5    5      Cl   17  --   2.01784513E+02  1.69779786E+01  6.74552850E+01  7.60402295E+00
  6    6    6      Cl   17  --   2.26709528E+02  1.77625938E+01  6.70946108E+01  7.81524573E+00
  7    7    7      Cl   17  --   2.16967634E+02  2.49888943E+01 -1.46433682E+00  7.74536278E+00
  8    8    8      Cl   17  --   2.26302956E+02  1.75073645E+01  4.65667106E+00  7.66724462E+00
  9    9    8      Cl   17  --   2.26294951E+02  1.85758399E+01  1.93030178E+00  7.66721687E+00
  10   10   9      Cl   17  --   2.04196768E+02  1.73629917E+01 -2.18998530E+01  7.63060589E+00
  11   11   10     Cl   17  --   2.33083642E+02  1.78212079E+01  3.13398884E+01  7.73115806E+00
  12   12   11     Cl   17  --   2.40175223E+02  1.76398906E+01  7.83717501E+00  7.80457252E+00
  13   13   12     Cl   17  --   2.13798725E+02  1.74371602E+01 -2.28223558E+01  7.73332371E+00
  14   14   13     Cl   17  --   2.44127871E+02  1.98124497E+01  2.36488061E+00  7.81220215E+00
  15   15   13     Cl   17  --   2.44158214E+02  1.75281169E+01 -4.50099191E-01  7.81225026E+00
  16   16   10     Cl   17  --   2.33083936E+02  1.73552567E+01  2.55853713E+01  7.73113791E+00
  17   17   14     Cl   17  --   2.42593694E+02  1.73156498E+01  3.41633882E+00  7.77076083E+00
  18   18   15     Cl   17  --   2.37145974E+02  1.76240014E+01  1.19435979E+01  7.77037634E+00
  19   19   1      Cl   17  --   2.02785797E+02  1.74885257E+01  1.36289102E+03  7.62580044E+00
  20   20   16     Cl   17  --   2.46902104E+02  1.95888498E+01 -1.21508619E+02  7.82350683E+00
  21   21   17     Cl   17  --   2.39771640E+02  1.73680364E+01 -8.87734596E+00  7.80124251E+00
  22   22   18     Cl   17  --   2.36185717E+02  1.76430702E+01 -6.17452873E+00  7.74882980E+00
  23   23   5      Cl   17  --   2.01785723E+02  1.72647924E+01  8.00841443E+01  7.60402350E+00
  24   24   6      Cl   17  --   2.26719099E+02  1.77645092E+01  2.05032068E+01  7.81526969E+00
  25   25   19     Cl   17  --   2.15949924E+02  2.30412085E+01  2.35687815E+00  7.74604607E+00
  26   26   20     Cl   17  --   2.26062376E+02  1.90865816E+01  4.93530355E-01  7.65568166E+00
  27   27   20     Cl   17  --   2.26071428E+02  1.91155258E+01  2.32312234E+00  7.65570818E+00
  28   28   21     Cl   17  --   2.04964095E+02  1.73388462E+01 -3.76287794E+01  7.62972364E+00
  29   29   22     Cl   17  --   2.33411626E+02  1.79879306E+01  6.69805885E+01  7.72986591E+00
  30   30   11     Cl   17  --   2.40193583E+02  1.79466492E+01 -1.33061274E-01  7.80458166E+00
  31   31   23     Cl   17  --   2.14148321E+02  1.74347309E+01 -6.00314090E+01  7.73367036E+00
  32   32   24     Cl   17  --   2.43954435E+02  1.90528081E+01  1.00425374E+00  7.81215012E+00
  33   33   24     Cl   17  --   2.43924808E+02  1.74354033E+01  1.02863072E+00  7.81210497E+00
  34   34   22     Cl   17  --   2.33412299E+02  1.75166571E+01  6.76178492E+01  7.72988803E+00
  35   35   14     Cl   17  --   2.42685651E+02  1.77489882E+01 -4.66085127E-01  7.77115773E+00
  36   36   15     Cl   17  --   2.37073149E+02  1.75081473E+01 -2.01508798E+00  7.77001452E+00
  37   37   25     Ca   20  --   8.68456364E+01  1.80584146E+01  1.09990223E+01  8.42007830E+00
  38   38   26     Ca   20  --   8.68074026E+01  1.82291493E+01  2.51131860E+01  8.42030129E+00
  39   39   27     Sr   38  --   1.23068161E+02  3.53313135E+01  3.09587620E+00  8.38925843E+00
  40   40   27     Sr   38  --   1.23183646E+02  3.53678548E+01  7.27978769E+00  8.38982327E+00
  41   41   28     Cs   55  --   2.68791583E+02  5.21986504E+01 -2.28217734E+00  8.12136297E+00
  42   42   29     Cs   55  --   2.64762832E+02  5.71524288E+01 -5.26925128E+00  8.11745914E+00
  43   43   30     Cs   55  --   2.64028961E+02  5.25466310E+01  1.45088259E+00  8.11797741E+00
  44   44   31     Cs   55  --   2.67889192E+02  5.23630951E+01 -1.18226430E+00  8.12241210E+00
  45   45   32     Cs   55  --   2.66283758E+02  5.32343889E+01  2.63033944E+00  8.12218008E+00
  46   46   33     Cs   55  --   2.67273690E+02  5.58392830E+01 -1.22136131E+00  8.12155884E+00
  47   47   31     Cs   55  --   2.67892116E+02  5.18401900E+01 -2.12542057E+00  8.12241733E+00
  48   48   30     Cs   55  --   2.64027528E+02  5.25217056E+01  2.03600146E+00  8.11797336E+00
  49   49   29     Cs   55  --   2.64760694E+02  5.98457465E+01 -1.01406107E+01  8.11745692E+00
  50   50   28     Cs   55  --   2.68795155E+02  5.28133704E+01 -1.57064357E+00  8.12137016E+00
  51   51   33     Cs   55  --   2.67277847E+02  7.01856012E+01 -1.00882340E+01  8.12157022E+00
  52   52   32     Cs   55  --   2.66287794E+02  5.25567565E+01  3.25170851E+00  8.12218648E+00
  53   53   34     Eu   63  --   1.28118803E+02  5.96998041E+01  9.23317155E+00  1.53032811E+01
  54   54   34     Eu   63  --   1.28134123E+02  5.95517512E+01  8.07733936E+00  1.53032388E+01
  55   55   35     Hg   80  --   1.36881925E+02  8.88035075E+01 -8.06756175E+01  1.91271222E+01
  56   56   36     Hg   80  --   1.34135756E+02  2.62150349E+02 -6.16529496E+02  1.90995978E+01
  57   57   37     Hg   80  --   1.36815395E+02  8.87167645E+01 -8.78429171E+01  1.91275301E+01
  58   58   38     Hg   80  --   1.34166949E+02  5.12910629E+02 -2.13260215E+03  1.90992641E+01
  59   59   39     Pb   82  --   1.57329011E+02  7.66677998E+01  4.46651131E+00  1.46585234E+01
  60   60   39     Pb   82  --   1.57116369E+02  7.46892271E+01  5.07377867E+00  1.46578442E+01
------------------------------------------------------------------------------------------------
  Sum                            1.29540813E+04  2.65120926E+03 -2.65506728E-10  5.45999997E+02
```

critic2 took 13.7 s, reading the grids included, with 16 threads (AMD EPYC).

The error bar is the size of the change in each element's mean. It covers the settings, but neither the functional nor the choice of how to divide space.

| Element | First run (e) | Lighter settings (e) | ± |
| --- | --- | --- | --- |
| Cs | +0.881 | +0.879 | 0.002 |
| Sr | +1.607 | +1.610 | 0.004 |
| Ca | +1.579 | +1.580 | 0.000 |
| Eu | +1.682 | +1.697 | 0.015 |
| Hg | +0.902 | +0.887 | 0.015 |
| Pb | +1.325 | +1.342 | 0.017 |
| Cl | -0.738 | -0.738 | 0.000 |

Hirshfeld's rule divides space otherwise. It shares the density at each point among the atoms in proportion to their free, neutral densities, and usually gives smaller charges. Here it was applied to the smooth valence density of the first run.

```
* Integrated atomic properties
# Integrable properties 1 to 4
# Id   cp   ncp   Name  Z   mult     Volume            Pop             Lap          electrons
  1    1    1      Cl   17  --   1.60363827E+02  1.91624673E+01 -9.04413681E-01  7.21986052E+00
  2    2    2      Cl   17  --   1.64827039E+02  1.72251387E+01 -1.45166777E+00  7.21424277E+00
  3    3    3      Cl   17  --   1.63948076E+02  1.74086653E+01 -1.38911755E+00  7.19717764E+00
  4    4    4      Cl   17  --   1.68960318E+02  1.72148603E+01 -1.16393119E+00  7.22276352E+00
  5    5    5      Cl   17  --   1.60491264E+02  1.73429486E+01 -8.79236074E-01  7.21844901E+00
  6    6    6      Cl   17  --   1.58980739E+02  1.77001878E+01 -1.50778513E+00  7.17691425E+00
  7    7    7      Cl   17  --   1.60854380E+02  1.71144307E+01 -1.21497424E+00  7.21227354E+00
  8    8    8      Cl   17  --   1.69291416E+02  1.71339035E+01 -1.04217118E+00  7.21755202E+00
  9    9    8      Cl   17  --   1.69291252E+02  1.77144635E+01 -1.04808915E+00  7.21755067E+00
  10   10   9      Cl   17  --   1.61133146E+02  1.77355769E+01 -8.79506228E-01  7.21848912E+00
  11   11   10     Cl   17  --   1.67090854E+02  1.72434227E+01 -1.18686296E+00  7.20730157E+00
  12   12   11     Cl   17  --   1.64544870E+02  1.72641380E+01 -1.41982450E+00  7.20541108E+00
  13   13   12     Cl   17  --   1.59310175E+02  1.69263624E+01 -1.20613305E+00  7.20394330E+00
  14   14   13     Cl   17  --   1.66011484E+02  1.69999170E+01 -1.45766378E+00  7.18841401E+00
  15   15   13     Cl   17  --   1.66011550E+02  1.72825322E+01 -1.46172769E+00  7.18841423E+00
  16   16   10     Cl   17  --   1.67090914E+02  1.72314066E+01 -1.18841063E+00  7.20730187E+00
  17   17   14     Cl   17  --   1.69399192E+02  1.73324594E+01 -1.30729420E+00  7.21617535E+00
  18   18   15     Cl   17  --   1.67875032E+02  1.70792848E+01 -1.26863586E+00  7.22141037E+00
  19   19   1      Cl   17  --   1.60363764E+02  1.85529615E+01 -8.99265792E-01  7.21986023E+00
  20   20   16     Cl   17  --   1.67309415E+02  1.70720354E+01 -1.44944012E+00  7.21571145E+00
  21   21   17     Cl   17  --   1.64876405E+02  1.71448395E+01 -1.37364484E+00  7.20069517E+00
  22   22   18     Cl   17  --   1.70927276E+02  1.69641252E+01 -1.16888540E+00  7.22191415E+00
  23   23   5      Cl   17  --   1.60490738E+02  1.76611328E+01 -8.81004280E-01  7.21843881E+00
  24   24   6      Cl   17  --   1.58980791E+02  1.76957995E+01 -1.50754513E+00  7.17691458E+00
  25   25   19     Cl   17  --   1.60374515E+02  1.71967649E+01 -1.21808705E+00  7.21235282E+00
  26   26   20     Cl   17  --   1.69267011E+02  1.68825215E+01 -1.02051776E+00  7.21096480E+00
  27   27   20     Cl   17  --   1.69267178E+02  1.72515886E+01 -1.02418185E+00  7.21096599E+00
  28   28   21     Cl   17  --   1.61622961E+02  1.76597691E+01 -8.75103084E-01  7.21870883E+00
  29   29   22     Cl   17  --   1.67264444E+02  1.70722211E+01 -1.18370879E+00  7.20672074E+00
  30   30   11     Cl   17  --   1.64544795E+02  1.69266369E+01 -1.41419516E+00  7.20540535E+00
  31   31   23     Cl   17  --   1.59435010E+02  1.69125214E+01 -1.20625122E+00  7.20399607E+00
  32   32   24     Cl   17  --   1.65878979E+02  1.70188053E+01 -1.45857255E+00  7.18794021E+00
  33   33   24     Cl   17  --   1.65878914E+02  1.71415557E+01 -1.46001378E+00  7.18793954E+00
  34   34   22     Cl   17  --   1.67264388E+02  1.70997027E+01 -1.18282132E+00  7.20672021E+00
  35   35   14     Cl   17  --   1.69399367E+02  1.82571801E+01 -1.31910236E+00  7.21617982E+00
  36   36   15     Cl   17  --   1.67875041E+02  1.76237802E+01 -1.27640001E+00  7.22141412E+00
  37   37   25     Ca   20  --   2.22998240E+02  2.03391933E+01  2.93060938E+00  9.77291207E+00
  38   38   26     Ca   20  --   2.22696880E+02  2.05475053E+01  2.92764988E+00  9.77313039E+00
  39   39   27     Sr   38  --   2.90824390E+02  3.75713210E+01  3.02959167E+00  9.70835348E+00
  40   40   27     Sr   38  --   2.90823966E+02  7.58892783E+01  3.04845259E+00  9.70834584E+00
  41   41   28     Cs   55  --   3.60298583E+02  5.27871584E+01  1.83912180E+00  8.77225048E+00
  42   42   29     Cs   55  --   3.46515703E+02  5.38361859E+01  1.68062444E+00  8.73008609E+00
  43   43   30     Cs   55  --   3.45891672E+02  5.27168703E+01  1.68361383E+00  8.73130247E+00
  44   44   31     Cs   55  --   3.59733677E+02  6.25772837E+01  1.85246089E+00  8.77458578E+00
  45   45   32     Cs   55  --   3.53408244E+02  5.31882124E+01  1.74940029E+00  8.74910155E+00
  46   46   33     Cs   55  --   3.54913088E+02  5.29658276E+01  1.75011758E+00  8.74870725E+00
  47   47   31     Cs   55  --   3.59733338E+02  5.34640854E+01  1.84675047E+00  8.77458338E+00
  48   48   30     Cs   55  --   3.45891649E+02  5.26196876E+01  1.68264426E+00  8.73130225E+00
  49   49   29     Cs   55  --   3.46515678E+02  5.35008213E+01  1.68017598E+00  8.73008584E+00
  50   50   28     Cs   55  --   3.60298251E+02  5.28101720E+01  1.83892964E+00  8.77224827E+00
  51   51   33     Cs   55  --   3.54913422E+02  5.32822312E+01  1.74934640E+00  8.74870954E+00
  52   52   32     Cs   55  --   3.53408573E+02  5.32029709E+01  1.75018646E+00  8.74910386E+00
  53   53   34     Eu   63  --   2.87638297E+02  6.30875054E+01  2.89044446E+00  1.66547707E+01
  54   54   34     Eu   63  --   2.87638291E+02  6.33506579E+01  2.88968699E+00  1.66547715E+01
  55   55   35     Hg   80  --   1.69067680E+02  7.93106322E+01  3.73229810E-01  1.95459230E+01
  56   56   36     Hg   80  --   1.67292600E+02  7.85530748E+01  4.08141136E-01  1.95251823E+01
  57   57   37     Hg   80  --   1.69070114E+02  7.93119415E+01  3.70386531E-01  1.95471470E+01
  58   58   38     Hg   80  --   1.67416877E+02  7.79125959E+01  4.09013240E-01  1.95252739E+01
  59   59   39     Pb   82  --   2.50297872E+02  8.49142587E+01  1.75906453E+00  1.55378211E+01
  60   60   39     Pb   82  --   2.50297716E+02  7.87840685E+01  1.75654305E+00  1.55378168E+01
------------------------------------------------------------------------------------------------
  Sum                            1.29540813E+04  2.03176965E+03 -6.55542487E-09  5.46000003E+02
```

critic2 took 42.0 s, reading the grids included, with 16 threads (Intel(R) Xeon(R) Processor).

| Element | Valence | Mean N | Hirshfeld charge (e) | Bader charge (e) |
| --- | --- | --- | --- | --- |
| Cs | 9 | 8.751 | +0.249 | +0.881 |
| Sr | 10 | 9.708 | +0.292 | +1.607 |
| Ca | 10 | 9.773 | +0.227 | +1.579 |
| Eu | 17 | 16.655 | +0.345 | +1.682 |
| Hg | 20 | 19.536 | +0.464 | +0.902 |
| Pb | 16 | 15.538 | +0.462 | +1.325 |
| Cl | 7 | 7.208 | -0.208 | -0.738 |

The nominal charges are oxidation states that were assumed with the composition, and not calculated, so they need not be this structure's. Against them the mean Bader charges are Cs +0.88 for +1 (88%), Sr +1.61 for +2 (80%), Ca +1.58 for +2 (79%), Eu +1.68 for +2 (84%), Hg +0.90 for +2 (45%), Pb +1.33 for +2 (66%) and Cl -0.74 for -1 (74%).

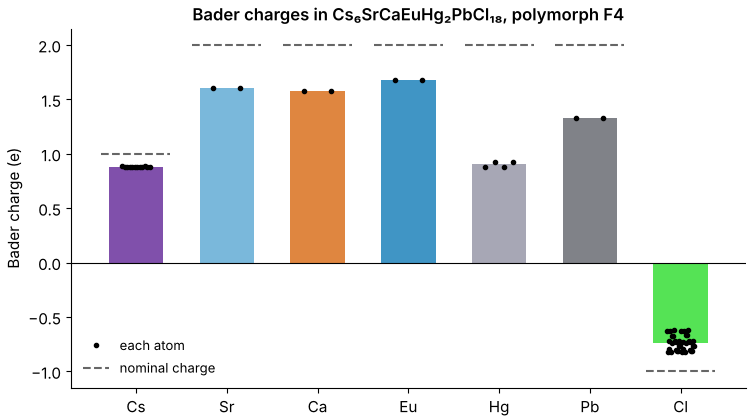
Ordering F4-1 (C2). The Bader charge of each atom (dots) and each element's mean (bars), with the assumed nominal charges (dashed).

Neighbours are pairs with no third atom in the sphere that they span, and within 1.2 times either atom's nearest distance, with each distance scaled by the two covalent radii. A contact with under a fifth of the density of the densest one between the same elements is left out, as is one whose line dips twice. Along each pair's straight line the density of all electrons was interpolated, and its least value found. That lies close to the bond critical point of an unbent bond. It is low where closed shells touch, and higher where electrons are shared. Its place divides the distance into two radii.

| Pair | Distance (Å) | In the cell | Least density (e/Å³) | First radius (Å) | Second radius (Å) |
| --- | --- | --- | --- | --- | --- |
| Hg4–Cl21 | 2.647 | 1 | 0.339 | 1.32 | 1.32 |
| Hg2–Cl9 | 2.649 | 1 | 0.338 | 1.32 | 1.32 |
| Hg3–Cl20 | 2.650 | 2 | 0.340 | 1.32 | 1.32 |
| Hg1–Cl5 | 2.655 | 2 | 0.334 | 1.33 | 1.33 |
| Hg2–Cl1 | 2.680 | 2 | 0.315 | 1.34 | 1.34 |
| Hg4–Cl22 | 2.680 | 2 | 0.318 | 1.34 | 1.34 |
| Hg2–Cl10 | 2.683 | 2 | 0.315 | 1.34 | 1.34 |
| Hg4–Cl1 | 2.684 | 2 | 0.312 | 1.34 | 1.34 |
| Hg3–Cl21 | 2.700 | 1 | 0.302 | 1.35 | 1.35 |
| Hg1–Cl9 | 2.701 | 1 | 0.302 | 1.35 | 1.35 |
| Hg1–Cl8 | 2.705 | 2 | 0.303 | 1.35 | 1.35 |
| Hg3–Cl5 | 2.708 | 2 | 0.297 | 1.35 | 1.35 |
| Hg2–Cl12 | 2.725 | 1 | 0.287 | 1.36 | 1.36 |
| Hg4–Cl23 | 2.726 | 1 | 0.286 | 1.36 | 1.36 |
| Hg3–Cl7 | 2.756 | 1 | 0.270 | 1.38 | 1.38 |
| Hg1–Cl19 | 2.759 | 1 | 0.268 | 1.38 | 1.38 |
| Eu–Cl15 | 2.748 | 2 | 0.269 | 1.37 | 1.37 |
| Eu–Cl11 | 2.755 | 2 | 0.265 | 1.35 | 1.41 |
| Eu–Cl17 | 2.787 | 2 | 0.247 | 1.37 | 1.42 |
| Eu–Cl3 | 2.789 | 2 | 0.246 | 1.37 | 1.42 |
| Eu–Cl24 | 2.799 | 2 | 0.237 | 1.37 | 1.43 |
| Eu–Cl13 | 2.800 | 2 | 0.237 | 1.37 | 1.43 |
| Pb–Cl14 | 2.808 | 2 | 0.260 | 1.40 | 1.40 |
| Pb–Cl18 | 2.822 | 2 | 0.254 | 1.41 | 1.41 |
| Pb–Cl4 | 2.825 | 2 | 0.253 | 1.41 | 1.41 |
| Pb–Cl8 | 2.829 | 2 | 0.248 | 1.41 | 1.41 |
| Pb–Cl20 | 2.868 | 2 | 0.229 | 1.43 | 1.43 |
| Pb–Cl15 | 2.901 | 2 | 0.217 | 1.45 | 1.45 |
| Ca1–Cl7 | 2.675 | 1 | 0.212 | 1.23 | 1.44 |
| Ca2–Cl19 | 2.675 | 1 | 0.212 | 1.23 | 1.44 |
| Ca1–Cl6 | 2.682 | 2 | 0.208 | 1.23 | 1.45 |
| Ca2–Cl6 | 2.682 | 2 | 0.209 | 1.23 | 1.45 |
| Ca2–Cl23 | 2.685 | 1 | 0.206 | 1.24 | 1.45 |
| Ca1–Cl12 | 2.688 | 1 | 0.205 | 1.24 | 1.45 |
| Ca1–Cl13 | 2.726 | 2 | 0.191 | 1.25 | 1.47 |
| Ca2–Cl24 | 2.726 | 2 | 0.191 | 1.25 | 1.47 |
| Sr–Cl16 | 2.810 | 2 | 0.207 | 1.35 | 1.46 |
| Sr–Cl2 | 2.815 | 2 | 0.205 | 1.35 | 1.46 |
| Sr–Cl14 | 2.830 | 2 | 0.197 | 1.36 | 1.47 |
| Sr–Cl10 | 2.845 | 2 | 0.186 | 1.37 | 1.48 |
| Sr–Cl22 | 2.846 | 2 | 0.185 | 1.37 | 1.48 |
| Sr–Cl11 | 2.862 | 2 | 0.185 | 1.37 | 1.49 |
| Cs5–Cl4 | 3.488 | 2 | 0.073 | 1.78 | 1.71 |
| Cs3–Cl2 | 3.498 | 2 | 0.071 | 1.78 | 1.71 |
| Cs6–Cl15 | 3.557 | 2 | 0.064 | 1.81 | 1.74 |
| Cs1–Cl18 | 3.560 | 2 | 0.063 | 1.82 | 1.74 |
| Cs6–Cl15 | 3.566 | 2 | 0.063 | 1.82 | 1.75 |
| Cs2–Cl11 | 3.568 | 2 | 0.062 | 1.82 | 1.75 |
| Cs4–Cl14 | 3.568 | 4 | 0.062 | 1.82 | 1.75 |
| Cs2–Cl11 | 3.571 | 2 | 0.062 | 1.82 | 1.75 |
| Cs1–Cl16 | 3.580 | 2 | 0.061 | 1.83 | 1.75 |
| Cs6–Cl5 | 3.606 | 2 | 0.058 | 1.84 | 1.77 |
| Cs2–Cl1 | 3.611 | 2 | 0.058 | 1.84 | 1.77 |
| Cs3–Cl1 | 3.623 | 2 | 0.056 | 1.85 | 1.78 |
| Cs3–Cl3 | 3.628 | 2 | 0.056 | 1.85 | 1.78 |
| Cs5–Cl5 | 3.639 | 2 | 0.055 | 1.86 | 1.78 |
| Cs4–Cl9 | 3.640 | 2 | 0.055 | 1.86 | 1.78 |
| Cs5–Cl17 | 3.645 | 2 | 0.054 | 1.86 | 1.79 |
| Cs4–Cl5 | 3.646 | 2 | 0.054 | 1.86 | 1.79 |
| Cs4–Cl21 | 3.648 | 2 | 0.054 | 1.86 | 1.79 |
| Cs1–Cl9 | 3.654 | 2 | 0.053 | 1.86 | 1.79 |
| Cs5–Cl19 | 3.654 | 2 | 0.053 | 1.86 | 1.79 |
| Cs1–Cl5 | 3.658 | 2 | 0.053 | 1.87 | 1.79 |
| Cs3–Cl12 | 3.659 | 2 | 0.053 | 1.87 | 1.79 |
| Cs3–Cl23 | 3.662 | 2 | 0.053 | 1.87 | 1.79 |
| Cs5–Cl7 | 3.663 | 2 | 0.052 | 1.87 | 1.79 |
| Cs1–Cl21 | 3.668 | 2 | 0.052 | 1.87 | 1.80 |
| Cs2–Cl12 | 3.669 | 2 | 0.052 | 1.87 | 1.80 |
| Cs6–Cl19 | 3.670 | 2 | 0.052 | 1.87 | 1.80 |
| Cs2–Cl23 | 3.671 | 2 | 0.052 | 1.87 | 1.80 |
| Cs4–Cl1 | 3.674 | 2 | 0.051 | 1.87 | 1.80 |
| Cs1–Cl1 | 3.676 | 2 | 0.051 | 1.87 | 1.80 |
| Cs6–Cl7 | 3.683 | 2 | 0.051 | 1.88 | 1.80 |
| Cs3–Cl6 | 3.707 | 2 | 0.049 | 1.89 | 1.82 |
| Cs2–Cl10 | 3.713 | 2 | 0.048 | 1.89 | 1.82 |
| Cs2–Cl22 | 3.715 | 2 | 0.047 | 1.89 | 1.82 |
| Cs6–Cl8 | 3.720 | 2 | 0.047 | 1.90 | 1.82 |
| Cs3–Cl10 | 3.726 | 2 | 0.046 | 1.90 | 1.83 |
| Cs3–Cl22 | 3.727 | 2 | 0.046 | 1.90 | 1.83 |
| Cs5–Cl6 | 3.729 | 2 | 0.046 | 1.90 | 1.83 |
| Cs6–Cl20 | 3.736 | 2 | 0.045 | 1.91 | 1.83 |
| Cs5–Cl8 | 3.738 | 2 | 0.045 | 1.91 | 1.83 |
| Cs2–Cl6 | 3.739 | 2 | 0.045 | 1.91 | 1.83 |
| Cs5–Cl20 | 3.746 | 2 | 0.044 | 1.91 | 1.84 |
| Cs6–Cl6 | 3.774 | 2 | 0.042 | 1.92 | 1.85 |
| Cs4–Cl20 | 3.803 | 2 | 0.040 | 1.94 | 1.86 |
| Cs4–Cl8 | 3.805 | 2 | 0.040 | 1.94 | 1.86 |
| Cs1–Cl8 | 3.828 | 2 | 0.038 | 1.95 | 1.88 |
| Cs1–Cl20 | 3.837 | 2 | 0.037 | 1.96 | 1.88 |
| Cs1–Cl10 | 3.840 | 2 | 0.037 | 1.96 | 1.88 |
| Cs3–Cl13 | 3.844 | 2 | 0.037 | 1.96 | 1.88 |
| Cs3–Cl24 | 3.850 | 2 | 0.037 | 1.96 | 1.89 |
| Cs4–Cl10 | 3.853 | 2 | 0.037 | 1.97 | 1.89 |
| Cs2–Cl13 | 3.854 | 2 | 0.037 | 1.97 | 1.89 |
| Cs1–Cl22 | 3.855 | 2 | 0.036 | 1.97 | 1.89 |
| Cs4–Cl22 | 3.860 | 2 | 0.036 | 1.97 | 1.89 |
| Cs5–Cl24 | 3.863 | 2 | 0.036 | 1.97 | 1.89 |
| Cs2–Cl24 | 3.868 | 2 | 0.036 | 1.97 | 1.90 |
| Cs5–Cl13 | 3.874 | 2 | 0.035 | 1.98 | 1.90 |
| Cs6–Cl24 | 3.890 | 2 | 0.034 | 1.98 | 1.91 |
| Cs6–Cl13 | 3.914 | 2 | 0.033 | 2.00 | 1.92 |
| Cs4–Hg1 | 4.506 | 2 | 0.020 | 2.21 | 2.30 |
| Cs4–Hg3 | 4.513 | 2 | 0.020 | 2.21 | 2.30 |
| Cs5–Hg3 | 4.525 | 2 | 0.020 | 2.17 | 2.35 |
| Cs1–Hg3 | 4.540 | 2 | 0.019 | 2.18 | 2.36 |

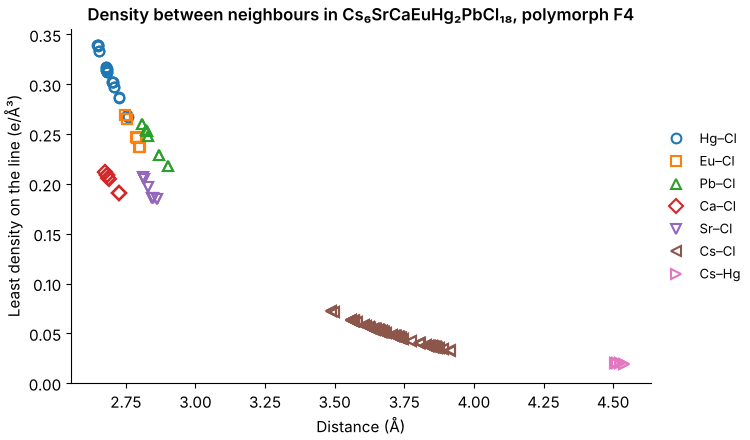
Ordering F4-1 (C2). The least electron density on the straight line between each pair of neighbours, against their distance.

This is the density in e/Å³ along the densest contact of each pair of elements, against the share of the way from the first atom to the second.

| Share | Hg–Cl, 2.65 Å | Eu–Cl, 2.75 Å | Pb–Cl, 2.81 Å | Ca–Cl, 2.68 Å | Sr–Cl, 2.81 Å | Cs–Cl, 3.49 Å | Cs–Hg, 4.51 Å |
| --- | --- | --- | --- | --- | --- | --- | --- |
| 0.15 | 25.4 | 24.6 | 22.5 | 6.08 | 9.6 | 8.88 | 2.76 |
| 0.20 | 11.2 | 7.13 | 9.5 | 4.14 | 3.7 | 2.46 | 1.12 |
| 0.25 | 5.06 | 3.42 | 3.85 | 2.27 | 2.19 | 1.24 | 0.512 |
| 0.30 | 2.27 | 1.81 | 1.64 | 1.1 | 1.21 | 0.685 | 0.212 |
| 0.35 | 1.09 | 0.939 | 0.787 | 0.527 | 0.631 | 0.357 | 0.085 |
| 0.40 | 0.594 | 0.501 | 0.436 | 0.286 | 0.34 | 0.183 | 0.0373 |
| 0.45 | 0.392 | 0.312 | 0.294 | 0.214 | 0.224 | 0.101 | 0.0223 |
| 0.50 | 0.34 | 0.269 | 0.26 | 0.234 | 0.211 | 0.0734 | 0.0205 |
| 0.55 | 0.382 | 0.321 | 0.301 | 0.321 | 0.272 | 0.0844 | 0.026 |
| 0.60 | 0.512 | 0.459 | 0.419 | 0.481 | 0.407 | 0.135 | 0.0398 |
| 0.65 | 0.747 | 0.701 | 0.637 | 0.74 | 0.642 | 0.247 | 0.0716 |
| 0.70 | 1.1 | 1.07 | 0.986 | 1.12 | 1 | 0.469 | 0.153 |
| 0.75 | 1.56 | 1.56 | 1.47 | 1.59 | 1.5 | 0.874 | 0.393 |
| 0.80 | 2.03 | 2.04 | 1.96 | 2.07 | 2 | 1.49 | 1.23 |
| 0.85 | 4.09 | 3.61 | 3.32 | 3.97 | 3.34 | 2.15 | 4.63 |

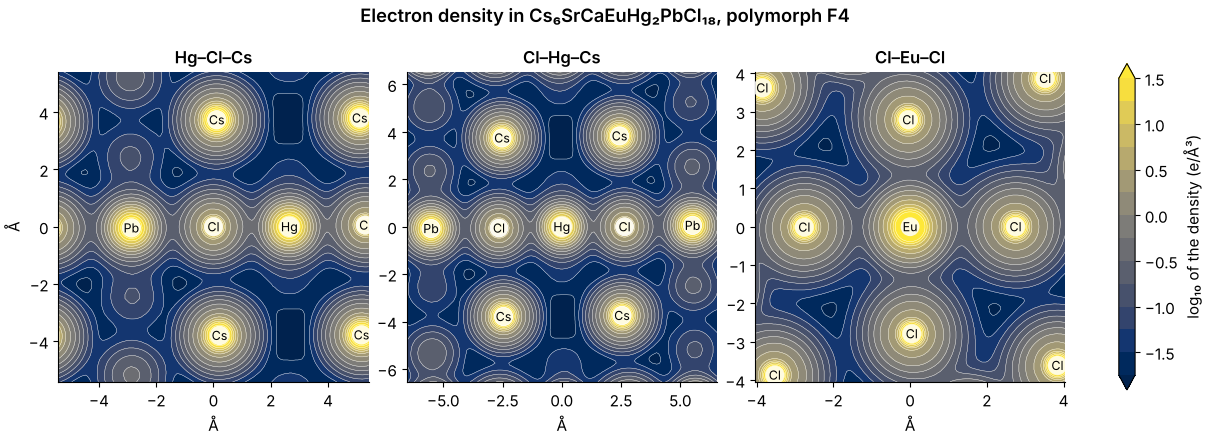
Ordering F4-1 (C2). The density of all electrons in planes through Hg–Cl–Cs, Cl–Hg–Cs and Cl–Eu–Cl, with contours a quarter of a decade apart. Atoms within 0.35 Å of a plane are labelled.

The electron localisation function, ELF, is near 1 where electrons pair, 0.5 in a uniform gas, and near 0 between closed shells. It was found from the smooth valence orbitals, as the mean of the two spins', on a grid of 64×80×108 points, so it is only qualitative near a nucleus, and means nothing inside the cores. These are its values along the same lines.

| Share | Hg–Cl | Eu–Cl | Pb–Cl | Ca–Cl | Sr–Cl | Cs–Cl | Cs–Hg |
| --- | --- | --- | --- | --- | --- | --- | --- |
| 0.25 | 0.56 | 0.80 | 0.21 | 0.86 | 0.89 | 0.91 | 0.87 |
| 0.30 | 0.47 | 0.76 | 0.35 | 0.76 | 0.85 | 0.88 | 0.74 |
| 0.35 | 0.36 | 0.62 | 0.41 | 0.45 | 0.66 | 0.80 | 0.35 |
| 0.40 | 0.24 | 0.34 | 0.31 | 0.12 | 0.28 | 0.51 | 0.05 |
| 0.45 | 0.17 | 0.13 | 0.18 | 0.08 | 0.10 | 0.12 | 0.01 |
| 0.50 | 0.20 | 0.13 | 0.19 | 0.20 | 0.12 | 0.04 | 0.01 |
| 0.55 | 0.38 | 0.35 | 0.37 | 0.55 | 0.40 | 0.09 | 0.02 |
| 0.60 | 0.63 | 0.67 | 0.64 | 0.77 | 0.71 | 0.41 | 0.04 |
| 0.65 | 0.79 | 0.82 | 0.80 | 0.84 | 0.84 | 0.74 | 0.09 |
| 0.70 | 0.84 | 0.87 | 0.86 | 0.86 | 0.87 | 0.85 | 0.17 |
| 0.75 | 0.83 | 0.86 | 0.86 | 0.85 | 0.87 | 0.89 | 0.27 |

| Pair | Mean ELF where the density is least |
| --- | --- |
| Hg–Cl | 0.18 |
| Eu–Cl | 0.11 |
| Pb–Cl | 0.18 |
| Ca–Cl | 0.08 |
| Sr–Cl | 0.08 |
| Cs–Cl | 0.03 |
| Cs–Hg | 0.01 |

Its maxima above 0.6 that lie over 0.45 Å from every nucleus mark bonding pairs, lone pairs, or the closed outer shell of an anion or a cation. One this close to a heavy atom can lie inside its core. In a void with almost no density the function is unreliable. Those over 0.5 Å beyond the nearest atom's covalent radius aren't listed. This is the highest beside each site.

| Nearest site | ELF | Fractional position | Distance (Å) | Next nearest | Its distance (Å) |
| --- | --- | --- | --- | --- | --- |
| Cs5 | 0.91 | 0.172 0.225 0.750 | 0.90 | Cl4 | 3.15 |
| Cs3 | 0.91 | 0.984 0.238 0.417 | 0.89 | Cl22 | 3.23 |
| Cs4 | 0.91 | 0.109 0.238 0.037 | 0.88 | Cl20 | 3.23 |
| Cs1 | 0.91 | 0.500 0.238 0.093 | 0.90 | Cl22 | 3.26 |
| Cs2 | 0.91 | 0.188 0.775 0.370 | 0.89 | Cl11 | 3.15 |
| Cs6 | 0.91 | 0.531 0.775 0.713 | 0.91 | Cl15 | 3.16 |
| Cl5 | 0.90 | 0.750 0.438 0.944 | 0.79 | Hg1 | 2.76 |
| Cl21 | 0.90 | 0.391 0.438 0.083 | 0.80 | Hg3 | 2.76 |
| Cl9 | 0.90 | 0.984 0.450 0.083 | 0.78 | Hg1 | 2.76 |
| Cl1 | 0.90 | 0.078 0.450 0.287 | 0.79 | Hg2 | 2.77 |
| Cl20 | 0.89 | 0.391 0.250 0.880 | 0.78 | Pb | 2.87 |
| Cl8 | 0.89 | 0.984 0.250 0.880 | 0.80 | Hg1 | 2.89 |
| Cl4 | 0.89 | 0.062 0.950 0.824 | 0.82 | Cs5 | 2.72 |
| Cl18 | 0.89 | 0.516 0.038 0.009 | 0.76 | Cs1 | 2.89 |
| Sr | 0.89 | 0.594 0.962 0.222 | 0.70 | Cl16 | 2.45 |
| Cl14 | 0.89 | 0.047 0.962 0.083 | 0.80 | Cs4 | 2.88 |
| Cl22 | 0.89 | 0.516 0.750 0.296 | 0.79 | Sr | 2.88 |
| Cl15 | 0.89 | 0.531 0.038 0.750 | 0.79 | Cs6 | 2.87 |
| Cl10 | 0.89 | 0.766 0.250 0.296 | 0.79 | Sr | 2.89 |
| Cl12 | 0.89 | 0.859 0.562 0.417 | 0.79 | Hg2 | 2.81 |
| Cl23 | 0.89 | 0.297 0.438 0.417 | 0.79 | Hg4 | 2.81 |

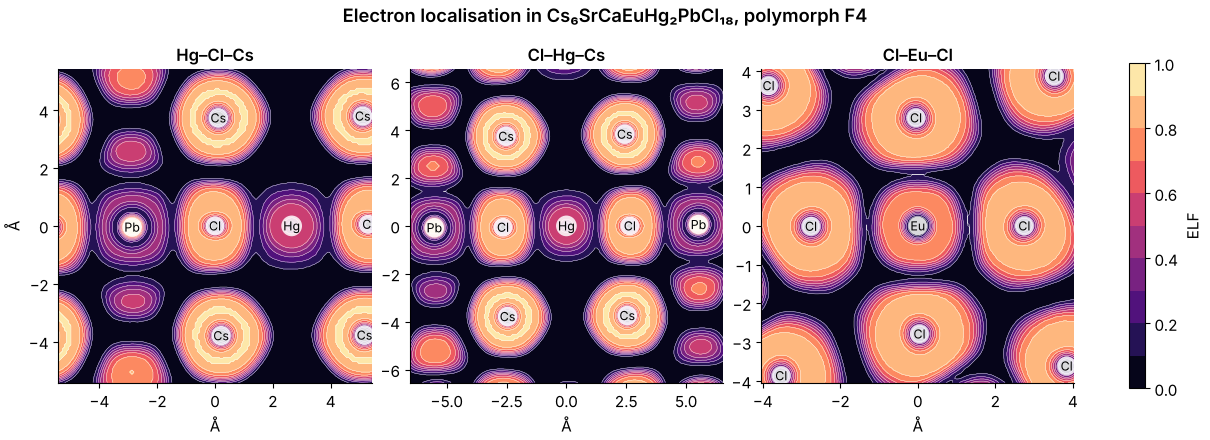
Ordering F4-1 (C2). The electron localisation function of the valence electrons in planes through Hg–Cl–Cs, Cl–Hg–Cs and Cl–Eu–Cl. Atoms within 0.35 Å of a plane are labelled, and values inside their cores mean nothing. Any specks or ragged edges where the density is low are numerical noise.

VASP averages an electron's electrostatic energy in the smooth density over a small sphere round each nucleus. Between atoms of one element, a lower energy tends to bind the core electrons more tightly. It isn't a core level, which also feels exchange and correlation, and the true shape of the atom's own shells inside its sphere. So calculated core levels can split by more or less. These are VASP's values in eV, with the atoms in order of atomic number.

```
 average (electrostatic) potential at core
       1-151.3677       2-150.7258       3-150.8293       4-150.9496       5-151.4007
       6-151.1001       7-151.1029       8-151.2469       9-151.2469      10-151.4108
      11-151.1454      12-150.7648      13-151.1696      14-150.9630      15-150.9631
      16-151.1454      17-150.8931      18-150.8146      19-151.3677      20-150.7513
      21-150.8310      22-150.9674      23-151.4007      24-151.1001      25-151.1027
      26-151.3114      27-151.3114      28-151.4065      29-151.1480      30-150.7648
      31-151.1715      32-150.9720      33-150.9721      34-151.1480      35-150.8931
      36-150.8146      37-101.3104      38-101.3110      39 -62.7952      40 -62.7952
      41 -75.6523      42 -75.5808      43 -75.5670      44 -75.6444      45 -75.5899
      46 -75.5960      47 -75.6444      48 -75.5670      49 -75.5808      50 -75.6523
      51 -75.5960      52 -75.5899      53 -93.0289      54 -93.0289      55 -98.4329
      56 -98.4931      57 -98.4443      58 -98.4921      59 -59.0934      60 -59.0934
```

| Site | Energy at the core (eV) | Below the element's mean (eV) | Madelung potential of the Bader charges (V) | Of the nominal charges (V) |
| --- | --- | --- | --- | --- |
| Cs1 | -75.652 | +0.05 | -6.19 | -6.69 |
| Cs2 | -75.581 | -0.02 | -6.18 | -7.61 |
| Cs3 | -75.567 | -0.04 | -6.19 | -7.64 |
| Cs4 | -75.644 | +0.04 | -6.20 | -6.70 |
| Cs5 | -75.590 | -0.02 | -6.22 | -7.45 |
| Cs6 | -75.596 | -0.01 | -6.20 | -7.40 |
| Sr | -62.795 | 0.00 | -12.31 | -15.82 |
| Ca1 | -101.310 | 0.00 | -12.67 | -16.58 |
| Ca2 | -101.311 | 0.00 | -12.67 | -16.58 |
| Eu | -93.029 | 0.00 | -13.20 | -17.07 |
| Hg1 | -98.433 | -0.03 | -8.66 | -15.63 |
| Hg2 | -98.493 | +0.03 | -9.04 | -15.93 |
| Hg3 | -98.444 | -0.02 | -8.63 | -15.66 |
| Hg4 | -98.492 | +0.03 | -9.05 | -15.94 |
| Pb | -59.093 | 0.00 | -10.74 | -15.60 |
| Cl1 | -151.368 | +0.29 | +4.83 | +9.46 |
| Cl2 | -150.726 | -0.35 | +6.95 | +7.83 |
| Cl3 | -150.829 | -0.24 | +6.71 | +7.06 |
| Cl4 | -150.950 | -0.12 | +5.68 | +7.98 |
| Cl5 | -151.401 | +0.33 | +4.74 | +9.71 |
| Cl6 | -151.100 | +0.03 | +7.56 | +8.69 |
| Cl7 | -151.103 | +0.03 | +6.21 | +8.98 |
| Cl8 | -151.247 | +0.17 | +5.26 | +8.96 |
| Cl9 | -151.411 | +0.34 | +4.85 | +9.89 |
| Cl10 | -151.145 | +0.07 | +5.89 | +8.77 |
| Cl11 | -150.765 | -0.31 | +6.80 | +7.37 |
| Cl12 | -151.170 | +0.10 | +6.18 | +8.82 |
| Cl13 | -150.963 | -0.11 | +7.15 | +7.84 |
| Cl14 | -150.893 | -0.18 | +6.31 | +8.31 |
| Cl15 | -150.815 | -0.26 | +6.25 | +7.49 |
| Cl16 | -150.751 | -0.32 | +6.98 | +8.17 |
| Cl17 | -150.831 | -0.24 | +6.69 | +7.10 |
| Cl18 | -150.967 | -0.11 | +5.74 | +8.30 |
| Cl19 | -151.103 | +0.03 | +6.21 | +8.99 |
| Cl20 | -151.311 | +0.24 | +5.21 | +9.03 |
| Cl21 | -151.406 | +0.33 | +4.84 | +9.87 |
| Cl22 | -151.148 | +0.07 | +5.88 | +8.76 |
| Cl23 | -151.172 | +0.10 | +6.19 | +8.82 |
| Cl24 | -150.972 | -0.10 | +7.16 | +7.86 |

The Madelung potentials are Ewald sums over point charges at the other nuclei. A higher one binds electrons more tightly, but it leaves out the atom's own charge and the shapes of its neighbours, so it need not follow small shifts. Their energy, E = ½ Σ qV, is -3.45 eV per atom with the Bader charges and -6.50 with the nominal ones.

### Ordering F4-49 (P1)

The cell has 60 atoms, and these vectors in Å, which fix the axes x, y and z and all fractional coordinates: a₁ = (10.9876, 0.0000, 0.0000); a₂ = (5.4891, 10.9310, 0.0000); a₃ = (5.4915, -0.0127, 16.3164). The density is that of r²SCAN+rVV10 in VASP at 600 eV, on a 3×2×2 mesh of k-points, and is tabulated on a grid of 160×180×250 points. A Hubbard U − J of 5.7 eV on the f shell of Eu is added, as calculated in VASP for this composition, chosen within the range tried to match HSE06's gap, and the structure is kept as it was relaxed, without a U and with the relaxation's own spins. That relaxation ended with no gap. The spins are parallel, as in the relaxation, which need not be the lowest order.

```
       N       E                     dE             d eps       ncg     rms          rms(c)
DAV:   1     0.807154599990E+04    0.80715E+04   -0.24330E+05 11985   0.171E+03
DAV:   2     0.108917127759E+04   -0.69824E+04   -0.65438E+04 12360   0.573E+02
DAV:   3    -0.941320105463E+03   -0.20305E+04   -0.19072E+04 18510   0.324E+02
DAV:   4    -0.122651887582E+04   -0.28520E+03   -0.28142E+03 19080   0.144E+02
DAV:   5    -0.124650227557E+04   -0.19983E+02   -0.19844E+02 19845   0.440E+01
DAV:   6    -0.124770915907E+04   -0.12069E+01   -0.12019E+01 18990   0.113E+01    0.756E+01
DAV:   7    -0.109776802094E+04    0.14994E+03   -0.37333E+01 16155   0.317E+01    0.537E+01
DAV:   8    -0.109279728233E+04    0.49707E+01   -0.23491E+01 19890   0.175E+01    0.402E+01
DAV:   9    -0.109232536740E+04    0.47191E+00   -0.60711E+00 18870   0.601E+00    0.370E+01
DAV:  10    -0.109259418482E+04   -0.26882E+00   -0.70956E-01 20235   0.274E+00    0.260E+01
DAV:  11    -0.109328923657E+04   -0.69505E+00   -0.39196E+00 16335   0.445E+00    0.268E+01
DAV:  12    -0.109310174341E+04    0.18749E+00   -0.72239E-01 18195   0.240E+00    0.246E+01
DAV:  13    -0.109293405248E+04    0.16769E+00   -0.10852E+00 19200   0.305E+00    0.987E+00
DAV:  14    -0.109302818952E+04   -0.94137E-01   -0.33345E-01 18330   0.219E+00    0.626E+00
DAV:  15    -0.109304165532E+04   -0.13466E-01   -0.10014E+00 18525   0.252E+00    0.650E+00
DAV:  16    -0.109303223547E+04    0.94198E-02   -0.25901E-01 18360   0.200E+00    0.412E+00
DAV:  17    -0.109302807778E+04    0.41577E-02   -0.64137E-02 18795   0.819E-01    0.257E+00
DAV:  18    -0.109302342935E+04    0.46484E-02   -0.11322E-01 18840   0.109E+00    0.303E+00
DAV:  19    -0.109301432678E+04    0.91026E-02   -0.62203E-02 18630   0.575E-01    0.221E+00
DAV:  20    -0.109301417222E+04    0.15456E-03   -0.81032E-03 20010   0.284E-01    0.145E+00
DAV:  21    -0.109301294786E+04    0.12244E-02   -0.29921E-02 18030   0.763E-01    0.155E+00
DAV:  22    -0.109301155935E+04    0.13885E-02   -0.11804E-02 17895   0.295E-01    0.999E-01
DAV:  23    -0.109301132145E+04    0.23791E-03   -0.34723E-03 20490   0.184E-01    0.576E-01
DAV:  24    -0.109301050183E+04    0.81962E-03   -0.25351E-03 17895   0.213E-01    0.446E-01
DAV:  25    -0.109301007628E+04    0.42555E-03   -0.38087E-03 18390   0.179E-01    0.518E-01
DAV:  26    -0.109300966243E+04    0.41385E-03   -0.51444E-03 18030   0.231E-01    0.234E-01
DAV:  27    -0.109300981832E+04   -0.15589E-03   -0.26315E-03 19455   0.127E-01    0.190E-01
DAV:  28    -0.109300991432E+04   -0.96003E-04   -0.57574E-04 18705   0.642E-02    0.234E-01
DAV:  29    -0.109301012465E+04   -0.21033E-03   -0.70962E-04 13590   0.575E-02    0.183E-01
DAV:  30    -0.109301068553E+04   -0.56087E-03   -0.49115E-03 17130   0.127E-01    0.786E-02
DAV:  31    -0.109301123086E+04   -0.54533E-03   -0.34123E-03 18075   0.115E-01    0.145E-01
DAV:  32    -0.109301158651E+04   -0.35565E-03   -0.12382E-03 17715   0.649E-02    0.153E-01
DAV:  33    -0.109301171349E+04   -0.12699E-03   -0.18354E-04 11040   0.295E-02    0.131E-01
DAV:  34    -0.109301207262E+04   -0.35913E-03   -0.11024E-03 10740   0.517E-02    0.973E-02
DAV:  35    -0.109301239195E+04   -0.31933E-03   -0.93714E-04 11400   0.469E-02    0.101E-01
DAV:  36    -0.109301210481E+04    0.28714E-03   -0.71787E-04  9915   0.498E-02    0.109E-01
DAV:  37    -0.109301221903E+04   -0.11423E-03   -0.10922E-04  8490   0.229E-02    0.109E-01
DAV:  38    -0.109301259735E+04   -0.37832E-03   -0.11853E-03 10035   0.486E-02    0.109E-01
DAV:  39    -0.109301418535E+04   -0.15880E-02   -0.22984E-02 15675   0.201E-01    0.285E-01
DAV:  40    -0.109301358089E+04    0.60446E-03   -0.48576E-03 14400   0.114E-01    0.342E-01
DAV:  41    -0.109301354108E+04    0.39805E-04   -0.67589E-05 10695   0.188E-02    0.347E-01
DAV:  42    -0.109301355170E+04   -0.10615E-04   -0.77530E-06  7470   0.142E-02
   1 F= -.10930136E+04 E0= -.10929906E+04  d E =-.458053E-01  mag=    13.6067
```

This is critic2's table, with the atoms in order of atomic number. Volumes are in bohr³, each of 0.14818 Å³. The last column has the valence electrons in each basin, and the columns cp, ncp and mult, which label the sites, aren't used. Nor are Pop and Lap, the sums of the whole density and its Laplacian, which the cusps spoil.

```
* Integrated atomic properties
# Integrable properties 1 to 4
# Id   cp   ncp   Name  Z   mult     Volume            Pop             Lap          electrons
  1    1    1      Cl   17  --   2.11376972E+02  1.74099018E+01  1.38129015E+01  7.64827279E+00
  2    2    2      Cl   17  --   2.45577570E+02  1.75374924E+01  1.35101422E+01  7.81430225E+00
  3    3    3      Cl   17  --   2.55890100E+02  1.73994183E+01  2.98624429E+01  7.80995680E+00
  4    4    4      Cl   17  --   2.41931922E+02  1.76150531E+01  1.95596174E+01  7.72535019E+00
  5    5    5      Cl   17  --   2.10294061E+02  1.74949531E+01  5.63996947E+00  7.64866849E+00
  6    6    6      Cl   17  --   2.44320162E+02  1.77641645E+01  7.86081910E+00  7.82591421E+00
  7    7    7      Cl   17  --   2.30519552E+02  1.77562083E+01  4.83028042E+00  7.74312454E+00
  8    8    8      Cl   17  --   2.26148339E+02  1.78784299E+01  3.06419656E-01  7.63465238E+00
  9    9    9      Cl   17  --   2.14862662E+02  1.74490683E+01 -8.70273087E-01  7.63188094E+00
  10   10   10     Cl   17  --   2.03346670E+02  1.83013119E+01 -4.16627552E+00  7.59977896E+00
  11   11   11     Cl   17  --   2.28844812E+02  1.73820563E+01  8.80070166E-01  7.73958638E+00
  12   12   12     Cl   17  --   2.39596479E+02  1.75291287E+01  2.44084219E+00  7.81914757E+00
  13   13   13     Cl   17  --   2.28740744E+02  1.72834768E+01 -3.84593034E+00  7.69363316E+00
  14   14   14     Cl   17  --   2.56418798E+02  1.74033703E+01 -2.43755224E+00  7.81286514E+00
  15   15   15     Cl   17  --   2.49911083E+02  1.75893398E+01  2.16404989E+00  7.82681536E+00
  16   16   16     Cl   17  --   2.35029417E+02  1.73695829E+01 -1.70359907E+00  7.73880011E+00
  17   17   17     Cl   17  --   2.40075214E+02  1.77321237E+01  2.93040323E+00  7.76794294E+00
  18   18   18     Cl   17  --   2.50026665E+02  1.77001421E+01  7.04050755E+00  7.77470756E+00
  19   19   19     Cl   17  --   2.11085387E+02  1.80943553E+01  4.02144447E+01  7.64698109E+00
  20   20   20     Cl   17  --   2.47806723E+02  1.80962551E+01  1.76617361E+01  7.81561043E+00
  21   21   21     Cl   17  --   2.59822120E+02  1.74707797E+01  1.59542710E+01  7.81072229E+00
  22   22   22     Cl   17  --   2.38872708E+02  1.75009890E+01  2.05191117E+01  7.72442155E+00
  23   23   23     Cl   17  --   2.10575507E+02  1.78946201E+01 -1.35598044E+01  7.64899550E+00
  24   24   24     Cl   17  --   2.47068797E+02  1.82460503E+01  1.71506856E+01  7.82655043E+00
  25   25   25     Cl   17  --   2.27795738E+02  1.76077630E+01  3.31115527E+00  7.75151444E+00
  26   26   26     Cl   17  --   2.27186061E+02  1.78843776E+01  8.07802460E-01  7.68091847E+00
  27   27   27     Cl   17  --   2.17461466E+02  1.76270240E+01 -3.75260207E-02  7.66301142E+00
  28   28   28     Cl   17  --   2.07672430E+02  1.93260209E+01  4.17993845E+00  7.61215891E+00
  29   29   29     Cl   17  --   2.26788450E+02  1.72987174E+01  1.44621549E+00  7.72263978E+00
  30   30   30     Cl   17  --   2.41748748E+02  1.75513750E+01 -1.92635959E+00  7.79569604E+00
  31   31   31     Cl   17  --   2.19332447E+02  1.81385564E+01 -3.43577396E+00  7.71858077E+00
  32   32   32     Cl   17  --   2.50558617E+02  1.76043445E+01  9.87353668E-02  7.82331045E+00
  33   33   33     Cl   17  --   2.41572210E+02  1.75295390E+01  2.07741005E+00  7.80992986E+00
  34   34   34     Cl   17  --   2.23826622E+02  1.75362527E+01  1.16541816E+00  7.74243470E+00
  35   35   35     Cl   17  --   2.40394580E+02  1.78625515E+01  8.39278638E-01  7.76035092E+00
  36   36   36     Cl   17  --   2.46278488E+02  1.73103104E+01 -2.57036245E+00  7.76878717E+00
  37   37   37     Ca   20  --   8.66802581E+01  1.81822500E+01 -6.80845461E+00  8.42047360E+00
  38   38   38     Ca   20  --   8.67129358E+01  1.82533833E+01 -3.59535323E+00  8.41969487E+00
  39   39   39     Sr   38  --   1.20970941E+02  3.96752840E+01 -2.18675991E+01  8.39659780E+00
  40   40   40     Sr   38  --   1.23172490E+02  3.76103362E+01 -1.66193483E+01  8.39461219E+00
  41   41   41     Cs   55  --   2.73463660E+02  5.22917629E+01 -5.04560590E+00  8.11400904E+00
  42   42   42     Cs   55  --   2.72762295E+02  5.49192256E+01  3.34296939E+00  8.11661127E+00
  43   43   43     Cs   55  --   2.67406885E+02  5.21786302E+01  1.28660660E+00  8.11784096E+00
  44   44   44     Cs   55  --   2.68582858E+02  5.23664947E+01  8.68734745E-01  8.11486396E+00
  45   45   45     Cs   55  --   2.80330734E+02  5.29875606E+01 -4.23498814E+00  8.11008422E+00
  46   46   46     Cs   55  --   2.78029995E+02  5.80078055E+01 -2.36602031E+00  8.11178552E+00
  47   47   47     Cs   55  --   2.76714355E+02  5.19591797E+01  1.43056929E-01  8.11330652E+00
  48   48   48     Cs   55  --   2.72202812E+02  5.28512224E+01  1.45306534E+00  8.11600597E+00
  49   49   49     Cs   55  --   2.70723048E+02  5.21667623E+01 -3.49120676E-01  8.11641288E+00
  50   50   50     Cs   55  --   2.69738940E+02  5.19104309E+01 -1.61861239E+00  8.11259825E+00
  51   51   51     Cs   55  --   2.82597395E+02  5.56211259E+01 -6.44607745E+00  8.10805773E+00
  52   52   52     Cs   55  --   2.78933005E+02  5.32608409E+01 -3.13656272E+00  8.11069101E+00
  53   53   53     Eu   63  --   1.26567141E+02  6.03327483E+01 -2.62039669E+01  1.53483263E+01
  54   54   54     Eu   63  --   1.24642525E+02  6.40449321E+01 -2.59465581E+01  1.53017677E+01
  55   55   55     Hg   80  --   1.38805113E+02  7.61188484E+01  3.48521027E+00  1.91244628E+01
  56   56   56     Hg   80  --   1.39521344E+02  8.76577633E+01 -4.16086469E+01  1.90924795E+01
  57   57   57     Hg   80  --   1.36977903E+02  7.52481472E+01  3.52362545E+00  1.91077495E+01
  58   58   58     Hg   80  --   1.38374974E+02  7.82789815E+01 -1.39466072E+01  1.90878551E+01
  59   59   59     Pb   82  --   1.54639552E+02  7.74803813E+01 -1.87173864E+01  1.46804081E+01
  60   60   60     Pb   82  --   1.57290374E+02  7.64674391E+01 -1.73035723E+01  1.46852921E+01
------------------------------------------------------------------------------------------------
  Sum                            1.32245999E+04  1.98704664E+03 -2.35154118E-11  5.46000001E+02
```

critic2 took 40.1 s, reading the grids included, with 16 threads (AMD EPYC).

The basins hold 546.000 of the cell's 546 valence electrons, and fill 1959.68 of its 1959.68 Å³. An atom's charge is the valence count that the calculation gives it, less the electrons N in its basin. Its radius is that of a sphere of the basin's volume.

The moments are sums of VASP's spin density in soft-edged spheres round the atoms, as large as can be without overlapping (radii Eu 1.23 Å). They miss the spin between the spheres, so they can lie below VASP's projected moments.

| Site | Atoms | Fractional position | Valence | N | Charge (e) | Volume (Å³) | Radius (Å) | Moment in a sphere (μB) |
| --- | --- | --- | --- | --- | --- | --- | --- | --- |
| Cs1 | 1 | 0.673 0.973 0.666 | 9 | 8.114 | +0.886 | 40.52 | 2.13 | 0.00 |
| Cs2 | 1 | 0.823 0.989 0.348 | 9 | 8.117 | +0.883 | 40.42 | 2.13 | 0.00 |
| Cs3 | 1 | 0.075 0.518 0.338 | 9 | 8.118 | +0.882 | 39.63 | 2.11 | 0.00 |
| Cs4 | 1 | 0.918 0.519 0.661 | 9 | 8.115 | +0.885 | 39.80 | 2.12 | 0.00 |
| Cs5 | 1 | 0.014 0.976 0.987 | 9 | 8.110 | +0.890 | 41.54 | 2.15 | 0.00 |
| Cs6 | 1 | 0.250 0.511 0.989 | 9 | 8.112 | +0.888 | 41.20 | 2.14 | 0.00 |
| Cs7 | 1 | 0.191 0.970 0.667 | 9 | 8.113 | +0.887 | 41.00 | 2.14 | 0.00 |
| Cs8 | 1 | 0.340 0.993 0.348 | 9 | 8.116 | +0.884 | 40.34 | 2.13 | 0.00 |
| Cs9 | 1 | 0.564 0.523 0.338 | 9 | 8.116 | +0.884 | 40.12 | 2.12 | 0.00 |
| Cs10 | 1 | 0.406 0.514 0.662 | 9 | 8.113 | +0.887 | 39.97 | 2.12 | 0.00 |
| Cs11 | 1 | 0.523 0.977 0.984 | 9 | 8.108 | +0.892 | 41.88 | 2.15 | 0.00 |
| Cs12 | 1 | 0.752 0.511 0.988 | 9 | 8.111 | +0.889 | 41.33 | 2.14 | 0.00 |
| Sr1 | 1 | 0.543 0.246 0.168 | 10 | 8.397 | +1.603 | 17.93 | 1.62 | 0.00 |
| Sr2 | 1 | 0.289 0.754 0.168 | 10 | 8.395 | +1.605 | 18.25 | 1.63 | 0.00 |
| Ca1 | 1 | 0.376 0.250 0.498 | 10 | 8.421 | +1.579 | 12.84 | 1.45 | 0.00 |
| Ca2 | 1 | 0.792 0.751 0.167 | 10 | 8.420 | +1.580 | 12.85 | 1.45 | 0.00 |
| Eu1 | 1 | 0.874 0.253 0.500 | 17 | 15.348 | +1.652 | 18.76 | 1.65 | +6.73 |
| Eu2 | 1 | 0.037 0.257 0.169 | 17 | 15.302 | +1.698 | 18.47 | 1.64 | +6.68 |
| Hg1 | 1 | 0.964 0.744 0.830 | 20 | 19.125 | +0.875 | 20.57 | 1.70 | 0.00 |
| Hg2 | 1 | 0.125 0.749 0.504 | 20 | 19.093 | +0.907 | 20.67 | 1.70 | 0.00 |
| Hg3 | 1 | 0.467 0.741 0.825 | 20 | 19.108 | +0.892 | 20.30 | 1.69 | 0.00 |
| Hg4 | 1 | 0.625 0.752 0.499 | 20 | 19.088 | +0.912 | 20.51 | 1.70 | 0.00 |
| Pb1 | 1 | 0.213 0.247 0.827 | 16 | 14.680 | +1.320 | 22.92 | 1.76 | 0.00 |
| Pb2 | 1 | 0.716 0.244 0.826 | 16 | 14.685 | +1.315 | 23.31 | 1.77 | 0.00 |
| Cl1 | 1 | 0.871 0.751 0.501 | 7 | 7.648 | -0.648 | 31.32 | 1.96 | 0.00 |
| Cl2 | 1 | 0.131 0.252 0.493 | 7 | 7.814 | -0.814 | 36.39 | 2.06 | -0.01 |
| Cl3 | 1 | 0.273 0.265 0.182 | 7 | 7.810 | -0.810 | 37.92 | 2.08 | -0.01 |
| Cl4 | 1 | 0.960 0.235 0.845 | 7 | 7.725 | -0.725 | 35.85 | 2.05 | 0.00 |
| Cl5 | 1 | 0.708 0.745 0.827 | 7 | 7.649 | -0.649 | 31.16 | 1.95 | 0.00 |
| Cl6 | 1 | 0.035 0.749 0.168 | 7 | 7.826 | -0.826 | 36.20 | 2.05 | 0.00 |
| Cl7 | 1 | 0.382 0.745 0.993 | 7 | 7.743 | -0.743 | 34.16 | 2.01 | 0.00 |
| Cl8 | 1 | 0.852 0.976 0.823 | 7 | 7.635 | -0.635 | 33.51 | 2.00 | 0.00 |
| Cl9 | 1 | 0.079 0.511 0.830 | 7 | 7.632 | -0.632 | 31.84 | 1.97 | 0.00 |
| Cl10 | 1 | 0.054 0.734 0.660 | 7 | 7.600 | -0.600 | 30.13 | 1.93 | 0.00 |
| Cl11 | 1 | 0.261 0.498 0.481 | 7 | 7.740 | -0.740 | 33.91 | 2.01 | 0.00 |
| Cl12 | 1 | 0.483 0.209 0.339 | 7 | 7.819 | -0.819 | 35.50 | 2.04 | 0.00 |
| Cl13 | 1 | 0.186 0.786 0.346 | 7 | 7.694 | -0.694 | 33.90 | 2.01 | 0.00 |
| Cl14 | 1 | 0.171 0.009 0.141 | 7 | 7.813 | -0.813 | 38.00 | 2.09 | -0.01 |
| Cl15 | 1 | 0.400 0.502 0.193 | 7 | 7.827 | -0.827 | 37.03 | 2.07 | 0.00 |
| Cl16 | 1 | 0.985 0.004 0.529 | 7 | 7.739 | -0.739 | 34.83 | 2.03 | -0.01 |
| Cl17 | 1 | 0.270 0.284 0.658 | 7 | 7.768 | -0.768 | 35.58 | 2.04 | 0.00 |
| Cl18 | 1 | 0.609 0.256 0.996 | 7 | 7.775 | -0.775 | 37.05 | 2.07 | 0.00 |
| Cl19 | 1 | 0.379 0.750 0.501 | 7 | 7.647 | -0.647 | 31.28 | 1.95 | 0.00 |
| Cl20 | 1 | 0.620 0.251 0.504 | 7 | 7.816 | -0.816 | 36.72 | 2.06 | -0.01 |
| Cl21 | 1 | 0.783 0.275 0.165 | 7 | 7.811 | -0.811 | 38.50 | 2.09 | -0.01 |
| Cl22 | 1 | 0.471 0.233 0.825 | 7 | 7.724 | -0.724 | 35.40 | 2.04 | 0.00 |
| Cl23 | 1 | 0.220 0.745 0.829 | 7 | 7.649 | -0.649 | 31.20 | 1.95 | 0.00 |
| Cl24 | 1 | 0.549 0.750 0.167 | 7 | 7.827 | -0.827 | 36.61 | 2.06 | 0.00 |
| Cl25 | 1 | 0.883 0.735 0.000 | 7 | 7.752 | -0.752 | 33.76 | 2.00 | 0.00 |
| Cl26 | 1 | 0.345 0.989 0.823 | 7 | 7.681 | -0.681 | 33.67 | 2.00 | 0.00 |
| Cl27 | 1 | 0.579 0.497 0.844 | 7 | 7.663 | -0.663 | 32.22 | 1.97 | 0.00 |
| Cl28 | 1 | 0.555 0.728 0.660 | 7 | 7.612 | -0.612 | 30.77 | 1.94 | 0.00 |
| Cl29 | 1 | 0.764 0.502 0.469 | 7 | 7.723 | -0.723 | 33.61 | 2.00 | -0.01 |
| Cl30 | 1 | 0.977 0.201 0.334 | 7 | 7.796 | -0.796 | 35.82 | 2.04 | -0.02 |
| Cl31 | 1 | 0.693 0.778 0.335 | 7 | 7.719 | -0.719 | 32.50 | 1.98 | 0.00 |
| Cl32 | 1 | 0.684 0.991 0.148 | 7 | 7.823 | -0.823 | 37.13 | 2.07 | 0.00 |
| Cl33 | 1 | 0.902 0.508 0.191 | 7 | 7.810 | -0.810 | 35.80 | 2.04 | -0.01 |
| Cl34 | 1 | 0.489 0.003 0.519 | 7 | 7.742 | -0.742 | 33.17 | 1.99 | 0.00 |
| Cl35 | 1 | 0.768 0.321 0.660 | 7 | 7.760 | -0.760 | 35.62 | 2.04 | -0.01 |
| Cl36 | 1 | 0.122 0.281 0.002 | 7 | 7.769 | -0.769 | 36.49 | 2.06 | -0.01 |

For an error bar the charges were found again in r²SCAN+U with lighter settings: 500 eV, a 1×1×1 mesh, a grid of 144×144×216 points and no rVV10.

```
* Integrated atomic properties
# Integrable properties 1 to 4
# Id   cp   ncp   Name  Z   mult     Volume            Pop             Lap          electrons
  1    1    1      Cl   17  --   2.11346476E+02  1.74618496E+01  2.14683862E+01  7.64325736E+00
  2    2    2      Cl   17  --   2.45884329E+02  1.72145503E+01  2.24224432E+01  7.82017315E+00
  3    3    3      Cl   17  --   2.56466261E+02  1.72419502E+01  6.83962693E+00  7.81575132E+00
  4    4    4      Cl   17  --   2.43497948E+02  1.75301761E+01  1.28811890E+01  7.75788361E+00
  5    5    5      Cl   17  --   2.09780561E+02  1.71265625E+01 -3.19414675E+00  7.62776751E+00
  6    6    6      Cl   17  --   2.44714040E+02  1.83624512E+01  2.67892278E+01  7.83041643E+00
  7    7    7      Cl   17  --   2.30663813E+02  1.72961622E+01  4.01571629E+00  7.74746297E+00
  8    8    8      Cl   17  --   2.25383627E+02  1.71844885E+01  4.53250782E+00  7.62659450E+00
  9    9    9      Cl   17  --   2.13990861E+02  1.72133706E+01 -2.25017748E+00  7.62350447E+00
  10   10   10     Cl   17  --   2.03549484E+02  1.69849423E+01  1.11334195E+00  7.60513324E+00
  11   11   11     Cl   17  --   2.28576785E+02  1.75446519E+01  4.92930025E-04  7.74543657E+00
  12   12   12     Cl   17  --   2.39623792E+02  1.82039108E+01 -4.84278255E+00  7.82003281E+00
  13   13   13     Cl   17  --   2.28905498E+02  1.75134620E+01  7.38104174E+00  7.69665822E+00
  14   14   14     Cl   17  --   2.55770595E+02  1.72598805E+01  4.75087718E+00  7.81359121E+00
  15   15   15     Cl   17  --   2.49480193E+02  1.73473241E+01 -7.55407122E-01  7.82744800E+00
  16   16   16     Cl   17  --   2.34891587E+02  1.71723952E+01 -1.62647200E+00  7.74804755E+00
  17   17   17     Cl   17  --   2.40087101E+02  1.86607127E+01  2.68262346E+00  7.76918621E+00
  18   18   18     Cl   17  --   2.50074959E+02  1.81034558E+01  1.96471987E+00  7.77555444E+00
  19   19   19     Cl   17  --   2.11049765E+02  1.80411174E+01  4.54787388E+01  7.64197235E+00
  20   20   20     Cl   17  --   2.48077965E+02  1.78876286E+01  2.49186698E+01  7.82147338E+00
  21   21   21     Cl   17  --   2.60403112E+02  1.71572759E+01  7.91896491E-01  7.81647632E+00
  22   22   22     Cl   17  --   2.40345522E+02  1.73805203E+01  1.33272514E+01  7.75589262E+00
  23   23   23     Cl   17  --   2.10044815E+02  1.87319954E+01  8.04867845E+00  7.62781010E+00
  24   24   24     Cl   17  --   2.47470318E+02  2.04319801E+01  3.50287688E+01  7.83095238E+00
  25   25   25     Cl   17  --   2.27851354E+02  2.15724080E+01  6.00522174E+00  7.75412442E+00
  26   26   26     Cl   17  --   2.26227476E+02  1.71161602E+01  2.62937572E-01  7.66888610E+00
  27   27   27     Cl   17  --   2.16515417E+02  1.71681556E+01 -1.16135892E+00  7.65285140E+00
  28   28   28     Cl   17  --   2.07835627E+02  1.74427805E+01  1.57554519E+01  7.61778462E+00
  29   29   29     Cl   17  --   2.26662237E+02  1.72755073E+01  4.32934063E-01  7.73195131E+00
  30   30   30     Cl   17  --   2.41661535E+02  1.77435587E+01  2.55145830E+00  7.79552060E+00
  31   31   31     Cl   17  --   2.19450182E+02  1.79482170E+01 -3.64219851E-01  7.72152350E+00
  32   32   32     Cl   17  --   2.49980910E+02  1.78579087E+01  1.81639208E+00  7.82358293E+00
  33   33   33     Cl   17  --   2.41070997E+02  1.79918212E+01  5.51929482E-01  7.81042793E+00
  34   34   34     Cl   17  --   2.23569039E+02  1.74005462E+01 -2.81488446E+00  7.74894267E+00
  35   35   35     Cl   17  --   2.40322206E+02  1.72276694E+01 -4.65313194E+00  7.76165287E+00
  36   36   36     Cl   17  --   2.46369658E+02  1.71663580E+01 -1.60856228E+00  7.76990578E+00
  37   37   37     Ca   20  --   8.66998494E+01  1.85131157E+01 -7.98029470E+00  8.41576383E+00
  38   38   38     Ca   20  --   8.68056359E+01  2.33566462E+01 -5.06629421E+01  8.41721742E+00
  39   39   39     Sr   38  --   1.20889991E+02  3.47398359E+01 -5.02829483E+00  8.39058449E+00
  40   40   40     Sr   38  --   1.23172025E+02  3.47345252E+01 -1.35906521E+01  8.39109634E+00
  41   41   41     Cs   55  --   2.73751593E+02  7.78131343E+01 -1.57778309E+01  8.11270238E+00
  42   42   42     Cs   55  --   2.72785108E+02  5.16232764E+01  1.27400998E+00  8.11371250E+00
  43   43   43     Cs   55  --   2.67624546E+02  5.23658249E+01  1.33050638E-01  8.11542558E+00
  44   44   44     Cs   55  --   2.68655237E+02  5.45143066E+01  7.18824607E+00  8.11293983E+00
  45   45   45     Cs   55  --   2.80500207E+02  5.16818066E+01 -1.80195307E+00  8.10837838E+00
  46   46   46     Cs   55  --   2.78062559E+02  5.10086451E+01  2.91349896E-01  8.10970806E+00
  47   47   47     Cs   55  --   2.76974000E+02  5.27213776E+01 -1.12824110E+00  8.11179131E+00
  48   48   48     Cs   55  --   2.72186902E+02  7.93866346E+01 -8.80598187E+00  8.11318065E+00
  49   49   49     Cs   55  --   2.70917920E+02  5.27207891E+01  9.97227013E-01  8.11379874E+00
  50   50   50     Cs   55  --   2.69795304E+02  5.36144298E+01 -3.73423238E+00  8.11084381E+00
  51   51   51     Cs   55  --   2.82734014E+02  5.17493189E+01 -6.41292215E-01  8.10617065E+00
  52   52   52     Cs   55  --   2.78943089E+02  5.05979898E+01 -3.72168436E+00  8.10871084E+00
  53   53   53     Eu   63  --   1.26234570E+02  6.11271294E+01 -3.71711913E+01  1.53230896E+01
  54   54   54     Eu   63  --   1.24721947E+02  5.83748004E+01 -2.21578191E+00  1.53005440E+01
  55   55   55     Hg   80  --   1.39088045E+02  8.88446245E+01 -9.12281574E+00  1.91270042E+01
  56   56   56     Hg   80  --   1.40316991E+02  8.63046969E+01 -3.88962944E+01  1.91165144E+01
  57   57   57     Hg   80  --   1.37317689E+02  7.53403554E+01 -8.34268703E-01  1.91130885E+01
  58   58   58     Hg   80  --   1.39194367E+02  8.22477961E+01 -3.11317661E+01  1.91135239E+01
  59   59   59     Pb   82  --   1.53530458E+02  7.39893877E+01 -1.07803325E+01  1.46515932E+01
  60   60   60     Pb   82  --   1.56101756E+02  7.63167109E+01 -1.53994133E+01  1.46569892E+01
------------------------------------------------------------------------------------------------
  Sum                            1.32245999E+04  2.03265106E+03 -3.63868935E-11  5.46000003E+02
```

critic2 took 10.2 s, reading the grids included, with 16 threads (AMD EPYC).

The error bar is the size of the change in each element's mean. It covers the settings, but neither the functional nor the choice of how to divide space.

| Element | First run (e) | Lighter settings (e) | ± |
| --- | --- | --- | --- |
| Cs | +0.886 | +0.889 | 0.002 |
| Sr | +1.604 | +1.609 | 0.005 |
| Ca | +1.580 | +1.583 | 0.004 |
| Eu | +1.675 | +1.688 | 0.013 |
| Hg | +0.897 | +0.882 | 0.014 |
| Pb | +1.317 | +1.346 | 0.029 |
| Cl | -0.738 | -0.740 | 0.002 |

Hirshfeld's rule divides space otherwise. It shares the density at each point among the atoms in proportion to their free, neutral densities, and usually gives smaller charges. Here it was applied to the smooth valence density of the first run.

```
* Integrated atomic properties
# Integrable properties 1 to 4
# Id   cp   ncp   Name  Z   mult     Volume            Pop             Lap          electrons
  1    1    1      Cl   17  --   1.64888181E+02  1.69946550E+01 -9.16846310E-01  7.23571365E+00
  2    2    2      Cl   17  --   1.66730963E+02  1.69097075E+01 -1.43702059E+00  7.19274931E+00
  3    3    3      Cl   17  --   1.69857980E+02  1.67863843E+01 -1.41042261E+00  7.20248602E+00
  4    4    4      Cl   17  --   1.72593206E+02  1.70991206E+01 -1.18331329E+00  7.21061992E+00
  5    5    5      Cl   17  --   1.64791272E+02  1.70839901E+01 -9.01831306E-01  7.24034731E+00
  6    6    6      Cl   17  --   1.66050754E+02  1.71260464E+01 -1.48585461E+00  7.19386686E+00
  7    7    7      Cl   17  --   1.67282823E+02  1.72381223E+01 -1.19239869E+00  7.22889517E+00
  8    8    8      Cl   17  --   1.69330583E+02  1.74340379E+01 -9.73767781E-01  7.19264409E+00
  9    9    9      Cl   17  --   1.64952666E+02  1.70065093E+01 -9.62788486E-01  7.19166000E+00
  10   10   10     Cl   17  --   1.61872863E+02  1.79050968E+01 -8.39421680E-01  7.20624619E+00
  11   11   11     Cl   17  --   1.66627765E+02  1.68535732E+01 -1.19677438E+00  7.21561346E+00
  12   12   12     Cl   17  --   1.63981256E+02  1.69000643E+01 -1.46132676E+00  7.19620276E+00
  13   13   13     Cl   17  --   1.66597761E+02  1.67729643E+01 -1.15080490E+00  7.18700334E+00
  14   14   14     Cl   17  --   1.70630353E+02  1.67921466E+01 -1.40935752E+00  7.20707778E+00
  15   15   15     Cl   17  --   1.67483349E+02  1.69667090E+01 -1.46948565E+00  7.20941239E+00
  16   16   16     Cl   17  --   1.69142318E+02  1.68567818E+01 -1.15720786E+00  7.23030127E+00
  17   17   17     Cl   17  --   1.68722719E+02  1.71597982E+01 -1.31207458E+00  7.19967870E+00
  18   18   18     Cl   17  --   1.72814829E+02  1.71370189E+01 -1.31432983E+00  7.21472738E+00
  19   19   19     Cl   17  --   1.64845554E+02  1.76804922E+01 -9.17784898E-01  7.23579082E+00
  20   20   20     Cl   17  --   1.67657195E+02  1.74672134E+01 -1.44726221E+00  7.19277877E+00
  21   21   21     Cl   17  --   1.71104695E+02  1.68559691E+01 -1.41262871E+00  7.20145761E+00
  22   22   22     Cl   17  --   1.71705525E+02  1.69828301E+01 -1.18409320E+00  7.20746513E+00
  23   23   23     Cl   17  --   1.64988728E+02  1.74841644E+01 -9.04154962E-01  7.24116941E+00
  24   24   24     Cl   17  --   1.66850275E+02  1.76067180E+01 -1.49552159E+00  7.19326788E+00
  25   25   25     Cl   17  --   1.66185536E+02  1.70759676E+01 -1.21191624E+00  7.22422774E+00
  26   26   26     Cl   17  --   1.69409626E+02  1.74225321E+01 -1.04327640E+00  7.22120765E+00
  27   27   27     Cl   17  --   1.66147985E+02  1.71776331E+01 -9.97270090E-01  7.21553877E+00
  28   28   28     Cl   17  --   1.63947159E+02  1.89236066E+01 -8.72828112E-01  7.21239949E+00
  29   29   29     Cl   17  --   1.65756584E+02  1.67908623E+01 -1.14524252E+00  7.21912000E+00
  30   30   30     Cl   17  --   1.65223941E+02  1.69450120E+01 -1.38705649E+00  7.19540646E+00
  31   31   31     Cl   17  --   1.62571081E+02  1.76160835E+01 -1.18848775E+00  7.20061240E+00
  32   32   32     Cl   17  --   1.68182297E+02  1.69737724E+01 -1.45974340E+00  7.19874220E+00
  33   33   33     Cl   17  --   1.65000873E+02  1.69041721E+01 -1.42813730E+00  7.19087654E+00
  34   34   34     Cl   17  --   1.64515032E+02  1.70069479E+01 -1.20316063E+00  7.21772589E+00
  35   35   35     Cl   17  --   1.67530979E+02  1.73134991E+01 -1.26100623E+00  7.21517077E+00
  36   36   36     Cl   17  --   1.71465396E+02  1.67556288E+01 -1.27390929E+00  7.21793722E+00
  37   37   37     Ca   20  --   2.33261657E+02  1.95551933E+01  2.95225722E+00  9.77730597E+00
  38   38   38     Ca   20  --   2.31172408E+02  1.96231964E+01  2.94623187E+00  9.77339082E+00
  39   39   39     Sr   38  --   2.95072139E+02  4.10058028E+01  3.03466169E+00  9.71632523E+00
  40   40   40     Sr   38  --   2.88508198E+02  3.89362890E+01  3.01276461E+00  9.70974943E+00
  41   41   41     Cs   55  --   3.69029035E+02  5.29510715E+01  1.83051794E+00  8.76693015E+00
  42   42   42     Cs   55  --   3.60437314E+02  5.55268400E+01  1.65276617E+00  8.71927647E+00
  43   43   43     Cs   55  --   3.54233130E+02  5.27936292E+01  1.67055747E+00  8.72778296E+00
  44   44   44     Cs   55  --   3.63427198E+02  5.30334518E+01  1.86313934E+00  8.77538977E+00
  45   45   45     Cs   55  --   3.76510286E+02  5.36081570E+01  1.69012599E+00  8.72494559E+00
  46   46   46     Cs   55  --   3.71372978E+02  5.86309300E+01  1.70070369E+00  8.72908766E+00
  47   47   47     Cs   55  --   3.73252230E+02  5.26154969E+01  1.82412945E+00  8.76327902E+00
  48   48   48     Cs   55  --   3.59369588E+02  5.34588683E+01  1.65217071E+00  8.71869448E+00
  49   49   49     Cs   55  --   3.57924868E+02  5.27769069E+01  1.65756103E+00  8.72154908E+00
  50   50   50     Cs   55  --   3.63963153E+02  5.25746860E+01  1.85469450E+00  8.77042546E+00
  51   51   51     Cs   55  --   3.78854419E+02  5.62396162E+01  1.68424609E+00  8.72078587E+00
  52   52   52     Cs   55  --   3.72706367E+02  5.38825889E+01  1.69398599E+00  8.72661191E+00
  53   53   53     Eu   63  --   2.86552332E+02  6.16934250E+01  2.88939346E+00  1.66939383E+01
  54   54   54     Eu   63  --   2.90327576E+02  6.54170173E+01  2.89106151E+00  1.66586619E+01
  55   55   55     Hg   80  --   1.71534279E+02  7.65410762E+01  3.58934695E-01  1.95465003E+01
  56   56   56     Hg   80  --   1.73390582E+02  8.80898502E+01  4.07058030E-01  1.95244394E+01
  57   57   57     Hg   80  --   1.70646689E+02  7.56848563E+01  4.09998001E-01  1.95442688E+01
  58   58   58     Hg   80  --   1.72152501E+02  7.87149646E+01  4.17293436E-01  1.95237589E+01
  59   59   59     Pb   82  --   2.45903904E+02  7.83500843E+01  1.75665593E+00  1.55531282E+01
  60   60   60     Pb   82  --   2.47556917E+02  7.73368111E+01  1.75759805E+00  1.55576347E+01
------------------------------------------------------------------------------------------------
  Sum                            1.32245999E+04  1.98704664E+03  3.28226335E-12  5.46000001E+02
```

critic2 took 39.1 s, reading the grids included, with 16 threads (AMD EPYC).

| Element | Valence | Mean N | Hirshfeld charge (e) | Bader charge (e) |
| --- | --- | --- | --- | --- |
| Cs | 9 | 8.739 | +0.261 | +0.886 |
| Sr | 10 | 9.713 | +0.287 | +1.604 |
| Ca | 10 | 9.775 | +0.225 | +1.580 |
| Eu | 17 | 16.676 | +0.324 | +1.675 |
| Hg | 20 | 19.535 | +0.465 | +0.897 |
| Pb | 16 | 15.555 | +0.445 | +1.317 |
| Cl | 7 | 7.210 | -0.210 | -0.738 |

The nominal charges are oxidation states that were assumed with the composition, and not calculated, so they need not be this structure's. Against them the mean Bader charges are Cs +0.89 for +1 (89%), Sr +1.60 for +2 (80%), Ca +1.58 for +2 (79%), Eu +1.67 for +2 (84%), Hg +0.90 for +2 (45%), Pb +1.32 for +2 (66%) and Cl -0.74 for -1 (74%).

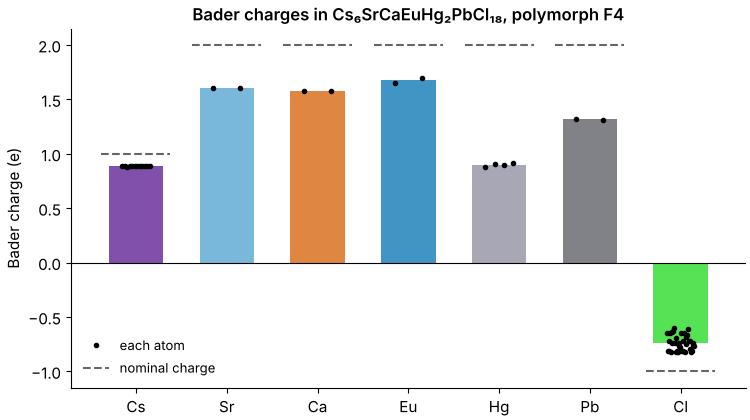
Ordering F4-49 (P1). The Bader charge of each atom (dots) and each element's mean (bars), with the assumed nominal charges (dashed).

Neighbours are pairs with no third atom in the sphere that they span, and within 1.2 times either atom's nearest distance, with each distance scaled by the two covalent radii. A contact with under a fifth of the density of the densest one between the same elements is left out, as is one whose line dips twice. Along each pair's straight line the density of all electrons was interpolated, and its least value found. That lies close to the bond critical point of an unbent bond. It is low where closed shells touch, and higher where electrons are shared. Its place divides the distance into two radii.

| Pair | Distance (Å) | In the cell | Least density (e/Å³) | First radius (Å) | Second radius (Å) |
| --- | --- | --- | --- | --- | --- |
| Hg1–Cl8 | 2.536 | 1 | 0.431 | 1.27 | 1.27 |
| Hg1–Cl9 | 2.546 | 1 | 0.420 | 1.27 | 1.27 |
| Hg2–Cl10 | 2.558 | 1 | 0.410 | 1.28 | 1.28 |
| Hg2–Cl13 | 2.613 | 1 | 0.364 | 1.31 | 1.31 |
| Hg4–Cl28 | 2.648 | 1 | 0.339 | 1.32 | 1.32 |
| Hg3–Cl5 | 2.675 | 1 | 0.322 | 1.34 | 1.34 |
| Hg3–Cl23 | 2.679 | 1 | 0.320 | 1.34 | 1.34 |
| Hg3–Cl27 | 2.687 | 1 | 0.310 | 1.34 | 1.34 |
| Hg4–Cl31 | 2.690 | 1 | 0.310 | 1.34 | 1.34 |
| Hg3–Cl28 | 2.694 | 1 | 0.306 | 1.35 | 1.35 |
| Hg4–Cl19 | 2.703 | 1 | 0.303 | 1.35 | 1.35 |
| Hg4–Cl1 | 2.705 | 1 | 0.302 | 1.35 | 1.35 |
| Hg3–Cl26 | 2.708 | 1 | 0.299 | 1.35 | 1.35 |
| Hg3–Cl7 | 2.741 | 1 | 0.279 | 1.37 | 1.37 |
| Hg2–Cl11 | 2.761 | 1 | 0.268 | 1.38 | 1.38 |
| Hg1–Cl10 | 2.766 | 1 | 0.262 | 1.38 | 1.38 |
| Hg4–Cl34 | 2.771 | 1 | 0.263 | 1.39 | 1.39 |
| Hg4–Cl29 | 2.774 | 1 | 0.262 | 1.39 | 1.39 |
| Hg1–Cl25 | 2.779 | 1 | 0.258 | 1.39 | 1.39 |
| Hg2–Cl19 | 2.786 | 1 | 0.254 | 1.39 | 1.39 |
| Hg2–Cl1 | 2.796 | 1 | 0.249 | 1.40 | 1.40 |
| Hg1–Cl23 | 2.817 | 1 | 0.239 | 1.41 | 1.41 |
| Hg1–Cl5 | 2.818 | 1 | 0.238 | 1.41 | 1.41 |
| Hg2–Cl16 | 2.822 | 1 | 0.238 | 1.41 | 1.41 |
| Eu1–Cl35 | 2.711 | 1 | 0.289 | 1.36 | 1.36 |
| Eu2–Cl21 | 2.721 | 1 | 0.283 | 1.36 | 1.36 |
| Eu2–Cl3 | 2.724 | 1 | 0.282 | 1.36 | 1.36 |
| Eu2–Cl36 | 2.743 | 1 | 0.270 | 1.34 | 1.40 |
| Eu2–Cl14 | 2.747 | 1 | 0.268 | 1.35 | 1.40 |
| Eu1–Cl16 | 2.757 | 1 | 0.263 | 1.38 | 1.38 |
| Eu1–Cl30 | 2.763 | 1 | 0.259 | 1.38 | 1.38 |
| Eu1–Cl29 | 2.768 | 1 | 0.256 | 1.38 | 1.38 |
| Eu2–Cl33 | 2.771 | 1 | 0.254 | 1.36 | 1.41 |
| Eu2–Cl30 | 2.772 | 1 | 0.254 | 1.36 | 1.41 |
| Eu1–Cl2 | 2.781 | 1 | 0.247 | 1.39 | 1.39 |
| Eu1–Cl20 | 2.783 | 1 | 0.246 | 1.36 | 1.42 |
| Pb1–Cl22 | 2.755 | 1 | 0.286 | 1.38 | 1.38 |
| Pb2–Cl22 | 2.755 | 1 | 0.286 | 1.38 | 1.38 |
| Pb2–Cl4 | 2.762 | 1 | 0.283 | 1.38 | 1.38 |
| Pb1–Cl4 | 2.763 | 1 | 0.282 | 1.38 | 1.38 |
| Pb2–Cl27 | 2.774 | 1 | 0.276 | 1.39 | 1.39 |
| Pb1–Cl17 | 2.787 | 1 | 0.269 | 1.39 | 1.39 |
| Pb2–Cl18 | 2.795 | 1 | 0.265 | 1.40 | 1.40 |
| Pb1–Cl26 | 2.828 | 1 | 0.249 | 1.41 | 1.41 |
| Pb2–Cl35 | 2.837 | 1 | 0.245 | 1.42 | 1.42 |
| Pb1–Cl36 | 2.869 | 1 | 0.230 | 1.43 | 1.43 |
| Pb1–Cl9 | 2.885 | 1 | 0.219 | 1.44 | 1.44 |
| Pb2–Cl8 | 2.935 | 1 | 0.200 | 1.47 | 1.47 |
| Ca1–Cl17 | 2.641 | 1 | 0.229 | 1.21 | 1.43 |
| Ca1–Cl12 | 2.643 | 1 | 0.230 | 1.22 | 1.43 |
| Ca2–Cl32 | 2.647 | 1 | 0.228 | 1.22 | 1.43 |
| Ca2–Cl6 | 2.672 | 1 | 0.214 | 1.23 | 1.44 |
| Ca2–Cl24 | 2.673 | 1 | 0.214 | 1.23 | 1.44 |
| Ca2–Cl33 | 2.682 | 1 | 0.210 | 1.23 | 1.45 |
| Ca1–Cl2 | 2.715 | 1 | 0.195 | 1.25 | 1.47 |
| Ca1–Cl20 | 2.715 | 1 | 0.195 | 1.25 | 1.47 |
| Ca1–Cl34 | 2.720 | 1 | 0.191 | 1.25 | 1.47 |
| Ca1–Cl11 | 2.726 | 1 | 0.188 | 1.25 | 1.47 |
| Ca2–Cl25 | 2.734 | 1 | 0.186 | 1.26 | 1.48 |
| Ca2–Cl31 | 2.756 | 1 | 0.174 | 1.27 | 1.49 |
| Sr2–Cl15 | 2.787 | 1 | 0.217 | 1.34 | 1.45 |
| Sr1–Cl21 | 2.796 | 1 | 0.210 | 1.34 | 1.45 |
| Sr1–Cl3 | 2.801 | 1 | 0.208 | 1.34 | 1.46 |
| Sr1–Cl32 | 2.806 | 1 | 0.205 | 1.35 | 1.46 |
| Sr1–Cl18 | 2.808 | 1 | 0.204 | 1.35 | 1.46 |
| Sr1–Cl12 | 2.814 | 1 | 0.202 | 1.35 | 1.46 |
| Sr2–Cl14 | 2.817 | 1 | 0.203 | 1.35 | 1.46 |
| Sr2–Cl24 | 2.821 | 1 | 0.200 | 1.35 | 1.47 |
| Sr2–Cl6 | 2.822 | 1 | 0.199 | 1.35 | 1.47 |
| Sr1–Cl15 | 2.828 | 1 | 0.197 | 1.36 | 1.47 |
| Sr2–Cl7 | 2.857 | 1 | 0.184 | 1.37 | 1.49 |
| Sr2–Cl13 | 2.913 | 1 | 0.160 | 1.40 | 1.51 |
| Cs4–Cl35 | 3.499 | 1 | 0.071 | 1.78 | 1.71 |
| Cs3–Cl29 | 3.518 | 1 | 0.069 | 1.79 | 1.72 |
| Cs2–Cl31 | 3.527 | 1 | 0.068 | 1.80 | 1.73 |
| Cs8–Cl31 | 3.527 | 1 | 0.068 | 1.80 | 1.73 |
| Cs2–Cl12 | 3.529 | 1 | 0.068 | 1.80 | 1.73 |
| Cs9–Cl29 | 3.538 | 1 | 0.067 | 1.80 | 1.73 |
| Cs4–Cl10 | 3.557 | 1 | 0.064 | 1.81 | 1.74 |
| Cs9–Cl11 | 3.570 | 1 | 0.063 | 1.82 | 1.75 |
| Cs3–Cl15 | 3.582 | 1 | 0.061 | 1.83 | 1.76 |
| Cs10–Cl35 | 3.586 | 1 | 0.060 | 1.83 | 1.76 |
| Cs3–Cl11 | 3.591 | 1 | 0.060 | 1.83 | 1.76 |
| Cs10–Cl10 | 3.592 | 1 | 0.060 | 1.83 | 1.76 |
| Cs8–Cl12 | 3.593 | 1 | 0.060 | 1.83 | 1.76 |
| Cs7–Cl34 | 3.601 | 1 | 0.059 | 1.84 | 1.76 |
| Cs1–Cl34 | 3.605 | 1 | 0.059 | 1.84 | 1.77 |
| Cs2–Cl1 | 3.605 | 1 | 0.059 | 1.84 | 1.77 |
| Cs9–Cl15 | 3.607 | 1 | 0.059 | 1.84 | 1.77 |
| Cs11–Cl5 | 3.613 | 1 | 0.058 | 1.84 | 1.77 |
| Cs7–Cl23 | 3.614 | 1 | 0.058 | 1.84 | 1.77 |
| Cs1–Cl5 | 3.615 | 1 | 0.058 | 1.84 | 1.77 |
| Cs2–Cl30 | 3.615 | 1 | 0.057 | 1.84 | 1.77 |
| Cs7–Cl19 | 3.616 | 1 | 0.057 | 1.84 | 1.77 |
| Cs6–Cl36 | 3.618 | 1 | 0.057 | 1.85 | 1.77 |
| Cs5–Cl23 | 3.619 | 1 | 0.057 | 1.85 | 1.77 |
| Cs2–Cl13 | 3.621 | 1 | 0.057 | 1.85 | 1.77 |
| Cs1–Cl1 | 3.627 | 1 | 0.056 | 1.85 | 1.78 |
| Cs7–Cl16 | 3.627 | 1 | 0.056 | 1.85 | 1.78 |
| Cs4–Cl17 | 3.632 | 1 | 0.055 | 1.85 | 1.78 |
| Cs6–Cl27 | 3.632 | 1 | 0.055 | 1.85 | 1.78 |
| Cs1–Cl16 | 3.633 | 1 | 0.056 | 1.85 | 1.78 |
| Cs8–Cl13 | 3.635 | 1 | 0.055 | 1.85 | 1.78 |
| Cs4–Cl1 | 3.639 | 1 | 0.055 | 1.86 | 1.78 |
| Cs9–Cl19 | 3.640 | 1 | 0.055 | 1.86 | 1.78 |
| Cs8–Cl19 | 3.643 | 1 | 0.054 | 1.86 | 1.79 |
| Cs12–Cl27 | 3.643 | 1 | 0.054 | 1.86 | 1.79 |
| Cs4–Cl28 | 3.645 | 1 | 0.054 | 1.86 | 1.79 |
| Cs5–Cl4 | 3.655 | 1 | 0.053 | 1.86 | 1.79 |
| Cs6–Cl23 | 3.655 | 1 | 0.053 | 1.86 | 1.79 |
| Cs3–Cl33 | 3.658 | 1 | 0.053 | 1.87 | 1.79 |
| Cs10–Cl28 | 3.659 | 1 | 0.052 | 1.87 | 1.79 |
| Cs4–Cl5 | 3.663 | 1 | 0.052 | 1.87 | 1.79 |
| Cs3–Cl1 | 3.674 | 1 | 0.051 | 1.87 | 1.80 |
| Cs12–Cl25 | 3.678 | 1 | 0.051 | 1.88 | 1.80 |
| Cs6–Cl25 | 3.681 | 1 | 0.051 | 1.88 | 1.80 |
| Cs7–Cl26 | 3.682 | 1 | 0.051 | 1.88 | 1.80 |
| Cs12–Cl5 | 3.683 | 1 | 0.050 | 1.88 | 1.80 |
| Cs1–Cl26 | 3.694 | 1 | 0.050 | 1.88 | 1.81 |
| Cs8–Cl2 | 3.695 | 1 | 0.050 | 1.88 | 1.81 |
| Cs10–Cl19 | 3.695 | 1 | 0.049 | 1.88 | 1.81 |
| Cs9–Cl33 | 3.708 | 1 | 0.048 | 1.89 | 1.82 |
| Cs10–Cl23 | 3.709 | 1 | 0.048 | 1.89 | 1.82 |
| Cs8–Cl30 | 3.716 | 1 | 0.047 | 1.90 | 1.82 |
| Cs9–Cl24 | 3.733 | 1 | 0.046 | 1.90 | 1.83 |
| Cs7–Cl28 | 3.739 | 1 | 0.045 | 1.91 | 1.83 |
| Cs5–Cl32 | 3.740 | 1 | 0.045 | 1.91 | 1.83 |
| Cs10–Cl17 | 3.745 | 1 | 0.045 | 1.91 | 1.84 |
| Cs5–Cl14 | 3.750 | 1 | 0.044 | 1.91 | 1.84 |
| Cs3–Cl3 | 3.752 | 1 | 0.044 | 1.91 | 1.84 |
| Cs3–Cl6 | 3.757 | 1 | 0.044 | 1.92 | 1.84 |
| Cs6–Cl7 | 3.760 | 1 | 0.044 | 1.92 | 1.84 |
| Cs12–Cl9 | 3.760 | 1 | 0.043 | 1.92 | 1.84 |
| Cs12–Cl7 | 3.763 | 1 | 0.044 | 1.92 | 1.84 |
| Cs5–Cl25 | 3.769 | 1 | 0.043 | 1.92 | 1.85 |
| Cs11–Cl7 | 3.771 | 1 | 0.043 | 1.92 | 1.85 |
| Cs11–Cl8 | 3.776 | 1 | 0.042 | 1.93 | 1.85 |
| Cs5–Cl7 | 3.780 | 1 | 0.042 | 1.93 | 1.85 |
| Cs6–Cl9 | 3.781 | 1 | 0.041 | 1.93 | 1.85 |
| Cs1–Cl28 | 3.783 | 1 | 0.041 | 1.93 | 1.85 |
| Cs5–Cl8 | 3.784 | 1 | 0.041 | 1.93 | 1.85 |
| Cs11–Cl25 | 3.792 | 1 | 0.041 | 1.93 | 1.86 |
| Cs6–Cl18 | 3.811 | 1 | 0.040 | 1.94 | 1.87 |
| Cs12–Cl4 | 3.812 | 1 | 0.039 | 1.94 | 1.87 |
| Cs7–Cl8 | 3.816 | 1 | 0.039 | 1.95 | 1.87 |
| Cs11–Cl22 | 3.820 | 1 | 0.039 | 1.95 | 1.87 |
| Cs2–Cl20 | 3.822 | 1 | 0.039 | 1.95 | 1.87 |
| Cs4–Cl9 | 3.826 | 1 | 0.038 | 1.95 | 1.87 |
| Cs11–Cl32 | 3.826 | 1 | 0.038 | 1.95 | 1.87 |
| Cs12–Cl36 | 3.826 | 1 | 0.039 | 1.95 | 1.87 |
| Cs7–Cl10 | 3.827 | 1 | 0.038 | 1.95 | 1.88 |
| Cs1–Cl8 | 3.829 | 1 | 0.038 | 1.95 | 1.88 |
| Cs10–Cl9 | 3.830 | 1 | 0.038 | 1.95 | 1.88 |
| Cs8–Cl34 | 3.834 | 1 | 0.038 | 1.96 | 1.88 |
| Cs11–Cl14 | 3.839 | 1 | 0.037 | 1.96 | 1.88 |
| Cs11–Cl26 | 3.840 | 1 | 0.037 | 1.96 | 1.88 |
| Cs2–Cl34 | 3.849 | 1 | 0.037 | 1.96 | 1.89 |
| Cs1–Cl22 | 3.850 | 1 | 0.037 | 1.96 | 1.89 |
| Cs3–Cl2 | 3.852 | 1 | 0.037 | 1.96 | 1.89 |
| Cs5–Cl6 | 3.855 | 1 | 0.037 | 1.97 | 1.89 |
| Cs1–Cl10 | 3.861 | 1 | 0.035 | 1.97 | 1.89 |
| Cs10–Cl20 | 3.861 | 1 | 0.036 | 1.97 | 1.89 |
| Cs12–Cl21 | 3.867 | 1 | 0.036 | 1.97 | 1.89 |
| Cs5–Cl26 | 3.885 | 1 | 0.034 | 1.98 | 1.90 |
| Cs11–Cl24 | 3.890 | 1 | 0.034 | 1.98 | 1.91 |
| Cs9–Cl21 | 3.909 | 1 | 0.033 | 1.99 | 1.92 |
| Cs6–Cl6 | 3.913 | 1 | 0.033 | 2.00 | 1.92 |
| Cs12–Cl24 | 3.921 | 1 | 0.032 | 2.00 | 1.92 |
| Cs9–Cl13 | 3.926 | 1 | 0.032 | 2.00 | 1.92 |
| Cs2–Cl6 | 3.938 | 1 | 0.032 | 2.01 | 1.93 |
| Cs9–Cl31 | 3.954 | 1 | 0.030 | 2.02 | 1.94 |
| Cs8–Cl24 | 3.964 | 1 | 0.030 | 2.02 | 1.94 |
| Cs4–Cl11 | 3.967 | 1 | 0.029 | 2.02 | 1.94 |
| Cs11–Cl18 | 3.969 | 1 | 0.030 | 1.98 | 1.98 |
| Cs10–Cl11 | 3.980 | 1 | 0.029 | 1.99 | 1.99 |
| Cs3–Cl31 | 3.984 | 1 | 0.028 | 2.03 | 1.95 |
| Cs4–Cl2 | 4.001 | 1 | 0.028 | 2.04 | 1.96 |
| Cs3–Cl13 | 4.004 | 1 | 0.028 | 2.04 | 1.96 |
| Cs9–Cl20 | 4.017 | 1 | 0.027 | 2.01 | 2.01 |
| Cs8–Cl3 | 4.022 | 1 | 0.027 | 2.01 | 2.01 |
| Cs1–Cl20 | 4.036 | 1 | 0.026 | 2.02 | 2.02 |
| Cs12–Cl18 | 4.038 | 1 | 0.026 | 2.02 | 2.02 |
| Cs6–Cl22 | 4.048 | 1 | 0.025 | 2.02 | 2.02 |
| Cs10–Cl22 | 4.057 | 1 | 0.025 | 2.07 | 1.99 |
| Cs10–Cl27 | 4.087 | 1 | 0.023 | 2.04 | 2.04 |
| Cs7–Cl4 | 4.109 | 1 | 0.023 | 2.05 | 2.05 |
| Cs8–Cl16 | 4.109 | 1 | 0.023 | 2.05 | 2.05 |
| Cs2–Cl16 | 4.110 | 1 | 0.023 | 2.06 | 2.06 |
| Cs4–Cl27 | 4.124 | 1 | 0.022 | 2.06 | 2.06 |
| Cs6–Cl3 | 4.149 | 1 | 0.021 | 2.07 | 2.07 |
| Cs5–Cl18 | 4.188 | 1 | 0.020 | 2.09 | 2.09 |
| Cs2–Cl32 | 4.191 | 1 | 0.020 | 2.10 | 2.10 |
| Cs7–Cl2 | 4.192 | 1 | 0.020 | 2.10 | 2.10 |
| Cs8–Cl32 | 4.211 | 1 | 0.019 | 2.11 | 2.11 |
| Cs10–Cl29 | 4.223 | 1 | 0.018 | 2.11 | 2.11 |
| Cs11–Cl36 | 4.253 | 1 | 0.017 | 2.13 | 2.13 |
| Cs7–Cl17 | 4.276 | 1 | 0.017 | 2.14 | 2.14 |
| Cs6–Cl33 | 4.279 | 1 | 0.017 | 2.14 | 2.14 |
| Cs6–Cl15 | 4.303 | 1 | 0.016 | 2.15 | 2.15 |
| Cs12–Cl33 | 4.305 | 1 | 0.016 | 2.15 | 2.15 |
| Cs4–Cl4 | 4.332 | 1 | 0.015 | 2.17 | 2.17 |
| Cs12–Cl15 | 4.354 | 1 | 0.015 | 2.18 | 2.18 |
| Cs7–Hg3 | 4.475 | 1 | 0.021 | 2.19 | 2.28 |
| Cs11–Hg1 | 4.493 | 1 | 0.019 | 2.20 | 2.29 |
| Cs5–Hg1 | 4.498 | 1 | 0.019 | 2.20 | 2.29 |
| Cs7–Hg4 | 4.498 | 1 | 0.021 | 2.16 | 2.34 |
| Cs1–Hg4 | 4.511 | 1 | 0.020 | 2.17 | 2.35 |
| Cs6–Hg1 | 4.555 | 1 | 0.019 | 2.19 | 2.37 |

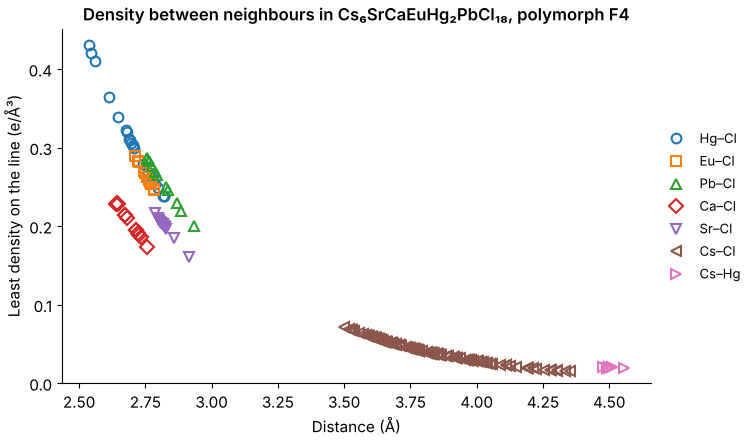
Ordering F4-49 (P1). The least electron density on the straight line between each pair of neighbours, against their distance.

This is the density in e/Å³ along the densest contact of each pair of elements, against the share of the way from the first atom to the second.

| Share | Hg–Cl, 2.54 Å | Eu–Cl, 2.71 Å | Pb–Cl, 2.76 Å | Ca–Cl, 2.64 Å | Sr–Cl, 2.79 Å | Cs–Cl, 3.50 Å | Cs–Hg, 4.50 Å |
| --- | --- | --- | --- | --- | --- | --- | --- |
| 0.15 | 29.5 | 26.3 | 23.7 | 6.16 | 9.97 | 8.73 | 2.78 |
| 0.20 | 12.8 | 7.54 | 10.2 | 4.24 | 3.77 | 2.42 | 1.13 |
| 0.25 | 5.99 | 3.58 | 4.2 | 2.36 | 2.24 | 1.22 | 0.513 |
| 0.30 | 2.75 | 1.92 | 1.81 | 1.16 | 1.25 | 0.678 | 0.212 |
| 0.35 | 1.34 | 1 | 0.873 | 0.563 | 0.656 | 0.353 | 0.0847 |
| 0.40 | 0.737 | 0.54 | 0.488 | 0.308 | 0.356 | 0.18 | 0.0374 |
| 0.45 | 0.494 | 0.338 | 0.329 | 0.232 | 0.235 | 0.0987 | 0.0227 |
| 0.50 | 0.431 | 0.289 | 0.286 | 0.253 | 0.222 | 0.0716 | 0.0211 |
| 0.55 | 0.478 | 0.342 | 0.327 | 0.346 | 0.284 | 0.082 | 0.0265 |
| 0.60 | 0.622 | 0.486 | 0.449 | 0.517 | 0.422 | 0.131 | 0.0401 |
| 0.65 | 0.871 | 0.737 | 0.674 | 0.788 | 0.661 | 0.241 | 0.0714 |
| 0.70 | 1.23 | 1.11 | 1.03 | 1.18 | 1.03 | 0.46 | 0.153 |
| 0.75 | 1.66 | 1.6 | 1.5 | 1.66 | 1.52 | 0.86 | 0.393 |
| 0.80 | 2.14 | 2.08 | 1.99 | 2.13 | 2.01 | 1.47 | 1.24 |
| 0.85 | 4.93 | 3.8 | 3.54 | 4.18 | 3.44 | 2.13 | 4.66 |

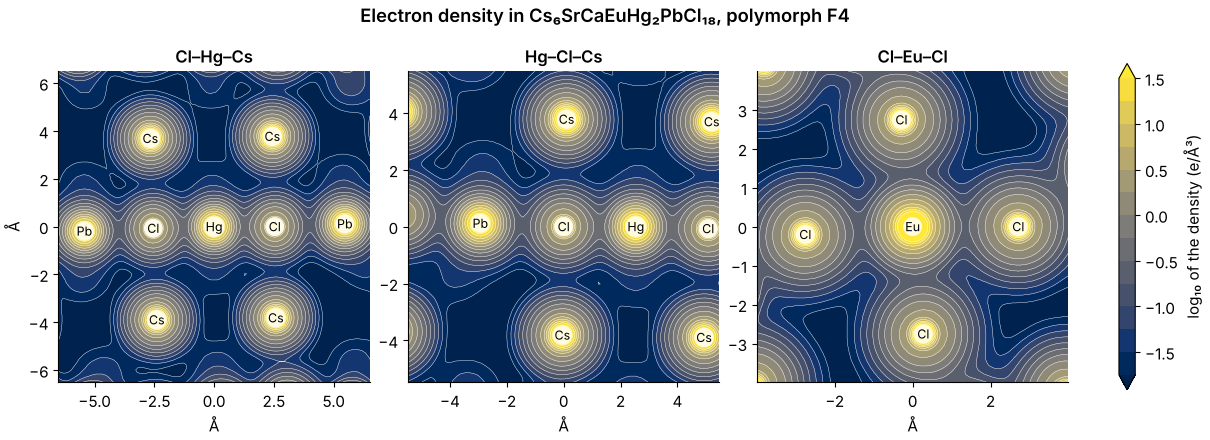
Ordering F4-49 (P1). The density of all electrons in planes through Cl–Hg–Cs, Hg–Cl–Cs and Cl–Eu–Cl, with contours a quarter of a decade apart. Atoms within 0.35 Å of a plane are labelled.

The electron localisation function, ELF, is near 1 where electrons pair, 0.5 in a uniform gas, and near 0 between closed shells. It was found from the smooth valence orbitals, as the mean of the two spins', on a grid of 70×80×108 points, so it is only qualitative near a nucleus, and means nothing inside the cores. These are its values along the same lines.

| Share | Hg–Cl | Eu–Cl | Pb–Cl | Ca–Cl | Sr–Cl | Cs–Cl | Cs–Hg |
| --- | --- | --- | --- | --- | --- | --- | --- |
| 0.25 | 0.56 | 0.79 | 0.21 | 0.86 | 0.88 | 0.91 | 0.87 |
| 0.30 | 0.47 | 0.76 | 0.34 | 0.76 | 0.85 | 0.88 | 0.73 |
| 0.35 | 0.36 | 0.63 | 0.42 | 0.46 | 0.66 | 0.80 | 0.33 |
| 0.40 | 0.25 | 0.35 | 0.33 | 0.13 | 0.29 | 0.51 | 0.04 |
| 0.45 | 0.19 | 0.15 | 0.20 | 0.08 | 0.10 | 0.13 | 0.01 |
| 0.50 | 0.24 | 0.13 | 0.20 | 0.22 | 0.13 | 0.04 | 0.01 |
| 0.55 | 0.43 | 0.35 | 0.36 | 0.56 | 0.39 | 0.09 | 0.02 |
| 0.60 | 0.66 | 0.67 | 0.62 | 0.80 | 0.70 | 0.40 | 0.04 |
| 0.65 | 0.80 | 0.83 | 0.79 | 0.86 | 0.84 | 0.73 | 0.09 |
| 0.70 | 0.83 | 0.87 | 0.85 | 0.88 | 0.87 | 0.84 | 0.17 |
| 0.75 | 0.81 | 0.86 | 0.85 | 0.86 | 0.87 | 0.88 | 0.27 |

| Pair | Mean ELF where the density is least |
| --- | --- |
| Hg–Cl | 0.18 |
| Eu–Cl | 0.12 |
| Pb–Cl | 0.19 |
| Ca–Cl | 0.08 |
| Sr–Cl | 0.09 |
| Cs–Cl | 0.02 |
| Cs–Hg | 0.01 |

Its maxima above 0.6 that lie over 0.45 Å from every nucleus mark bonding pairs, lone pairs, or the closed outer shell of an anion or a cation. One this close to a heavy atom can lie inside its core. In a void with almost no density the function is unreliable. Those over 0.5 Å beyond the nearest atom's covalent radius aren't listed. This is the highest beside each site.

| Nearest site | ELF | Fractional position | Distance (Å) | Next nearest | Its distance (Å) |
| --- | --- | --- | --- | --- | --- |
| Cs5 | 0.91 | 0.043 0.900 0.009 | 0.91 | Cl6 | 3.07 |
| Cs7 | 0.91 | 0.214 0.975 0.611 | 0.91 | Cl19 | 3.04 |
| Cs1 | 0.91 | 0.700 0.975 0.611 | 0.90 | Cl1 | 3.04 |
| Cs11 | 0.91 | 0.543 0.900 0.000 | 0.89 | Cl7 | 3.15 |
| Cs6 | 0.91 | 0.171 0.512 0.028 | 0.90 | Cl36 | 3.22 |
| Cs12 | 0.91 | 0.814 0.488 0.019 | 0.91 | Cl36 | 3.14 |
| Cs2 | 0.91 | 0.743 0.988 0.380 | 0.88 | Cl34 | 2.99 |
| Cs10 | 0.91 | 0.486 0.500 0.620 | 0.90 | Cl35 | 3.11 |
| Cs4 | 0.91 | 0.886 0.600 0.667 | 0.89 | Cl10 | 2.95 |
| Cs8 | 0.91 | 0.371 0.912 0.343 | 0.89 | Cl13 | 3.05 |
| Cs9 | 0.91 | 0.557 0.500 0.389 | 0.87 | Cl29 | 3.03 |
| Cs3 | 0.91 | 0.057 0.488 0.389 | 0.90 | Cl29 | 3.00 |
| Cl10 | 0.90 | 0.086 0.662 0.667 | 0.79 | Hg1 | 2.80 |
| Cl28 | 0.90 | 0.557 0.662 0.657 | 0.80 | Hg4 | 2.79 |
| Cl27 | 0.90 | 0.529 0.500 0.889 | 0.80 | Hg3 | 2.85 |
| Cl8 | 0.90 | 0.800 0.988 0.796 | 0.80 | Hg1 | 2.79 |
| Cl9 | 0.90 | 0.029 0.500 0.870 | 0.78 | Hg1 | 2.78 |
| Cl5 | 0.89 | 0.700 0.800 0.796 | 0.78 | Hg3 | 2.83 |
| Cl23 | 0.89 | 0.243 0.675 0.843 | 0.80 | Hg3 | 2.84 |
| Cl19 | 0.89 | 0.343 0.775 0.546 | 0.79 | Hg4 | 2.84 |
| Cl1 | 0.89 | 0.829 0.800 0.537 | 0.80 | Hg4 | 2.83 |
| Cl13 | 0.89 | 0.186 0.850 0.343 | 0.78 | Hg2 | 2.87 |
| Cl26 | 0.89 | 0.286 0.988 0.806 | 0.80 | Hg3 | 2.82 |
| Cl31 | 0.89 | 0.657 0.850 0.333 | 0.79 | Hg4 | 2.91 |
| Sr1 | 0.89 | 0.514 0.212 0.157 | 0.69 | Cl3 | 2.34 |
| Sr2 | 0.89 | 0.343 0.712 0.139 | 0.69 | Cl7 | 2.41 |
| Cl4 | 0.89 | 0.957 0.200 0.889 | 0.81 | Cs5 | 2.93 |
| Cl29 | 0.89 | 0.757 0.512 0.426 | 0.76 | Hg4 | 2.88 |
| Cl34 | 0.89 | 0.443 0.000 0.565 | 0.80 | Cs7 | 2.92 |

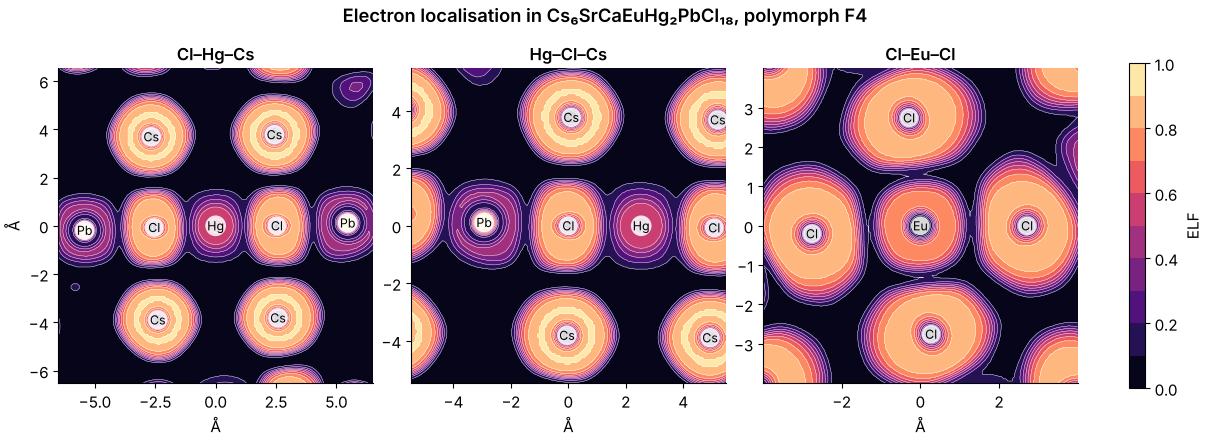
Ordering F4-49 (P1). The electron localisation function of the valence electrons in planes through Cl–Hg–Cs, Hg–Cl–Cs and Cl–Eu–Cl. Atoms within 0.35 Å of a plane are labelled, and values inside their cores mean nothing. Any specks or ragged edges where the density is low are numerical noise.

VASP averages an electron's electrostatic energy in the smooth density over a small sphere round each nucleus. Between atoms of one element, a lower energy tends to bind the core electrons more tightly. It isn't a core level, which also feels exchange and correlation, and the true shape of the atom's own shells inside its sphere. So calculated core levels can split by more or less. These are VASP's values in eV, with the atoms in order of atomic number.

```
 average (electrostatic) potential at core
       1-151.3445       2-150.9846       3-150.9149       4-151.3894       5-151.3769
       6-151.0676       7-151.1124       8-151.7331       9-151.6404      10-151.6023
      11-151.0945      12-150.9349      13-151.4764      14-150.9907      15-150.9566
      16-151.0697      17-151.1749      18-151.0702      19-151.3345      20-150.9983
      21-150.9642      22-151.3949      23-151.3592      24-151.0969      25-151.1255
      26-151.4388      27-151.3222      28-151.5114      29-151.0746      30-151.0263
      31-151.2037      32-150.9468      33-151.0077      34-151.1014      35-151.1260
      36-151.1063      37-101.2286      38-101.2696      39 -62.7486      40 -63.0614
      41 -75.8736      42 -75.7525      43 -75.6589      44 -75.7601      45 -75.9371
      46 -75.8824      47 -75.9040      48 -75.7560      49 -75.7248      50 -75.8068
      51 -75.9884      52 -75.9175      53 -92.9186      54 -93.3670      55 -98.6603
      56 -98.5878      57 -98.4997      58 -98.5119      59 -59.3441      60 -59.2927
```

| Site | Energy at the core (eV) | Below the element's mean (eV) | Madelung potential of the Bader charges (V) | Of the nominal charges (V) |
| --- | --- | --- | --- | --- |
| Cs1 | -75.874 | +0.04 | -6.04 | -6.55 |
| Cs2 | -75.752 | -0.08 | -6.15 | -7.45 |
| Cs3 | -75.659 | -0.17 | -6.30 | -7.68 |
| Cs4 | -75.760 | -0.07 | -6.29 | -6.94 |
| Cs5 | -75.937 | +0.11 | -6.05 | -7.12 |
| Cs6 | -75.882 | +0.05 | -6.16 | -7.36 |
| Cs7 | -75.904 | +0.07 | -6.00 | -6.48 |
| Cs8 | -75.756 | -0.07 | -6.16 | -7.48 |
| Cs9 | -75.725 | -0.11 | -6.20 | -7.55 |
| Cs10 | -75.807 | -0.02 | -6.26 | -6.92 |
| Cs11 | -75.988 | +0.16 | -6.01 | -7.04 |
| Cs12 | -75.918 | +0.09 | -6.12 | -7.30 |
| Sr1 | -62.749 | -0.16 | -12.63 | -16.44 |
| Sr2 | -63.061 | +0.16 | -12.12 | -15.71 |
| Ca1 | -101.229 | -0.02 | -13.00 | -16.75 |
| Ca2 | -101.270 | +0.02 | -13.03 | -16.92 |
| Eu1 | -92.919 | -0.22 | -12.86 | -16.38 |
| Eu2 | -93.367 | +0.22 | -13.45 | -17.19 |
| Hg1 | -98.660 | +0.10 | -8.58 | -15.79 |
| Hg2 | -98.588 | +0.02 | -8.90 | -15.86 |
| Hg3 | -98.500 | -0.07 | -8.95 | -15.98 |
| Hg4 | -98.512 | -0.05 | -9.03 | -15.92 |
| Pb1 | -59.344 | +0.03 | -10.56 | -15.55 |
| Pb2 | -59.293 | -0.03 | -10.58 | -15.62 |
| Cl1 | -151.345 | +0.15 | +4.76 | +9.17 |
| Cl2 | -150.985 | -0.21 | +7.04 | +8.14 |
| Cl3 | -150.915 | -0.28 | +6.89 | +7.47 |
| Cl4 | -151.389 | +0.19 | +6.19 | +8.72 |
| Cl5 | -151.377 | +0.18 | +4.77 | +9.28 |
| Cl6 | -151.068 | -0.13 | +7.26 | +8.29 |
| Cl7 | -151.112 | -0.08 | +5.82 | +8.44 |
| Cl8 | -151.733 | +0.54 | +5.33 | +9.47 |
| Cl9 | -151.640 | +0.44 | +4.98 | +8.97 |
| Cl10 | -151.602 | +0.41 | +4.57 | +9.65 |
| Cl11 | -151.095 | -0.10 | +5.91 | +8.65 |
| Cl12 | -150.935 | -0.26 | +7.08 | +8.10 |
| Cl13 | -151.476 | +0.28 | +5.69 | +8.68 |
| Cl14 | -150.991 | -0.21 | +7.03 | +7.69 |
| Cl15 | -150.957 | -0.24 | +7.11 | +7.98 |
| Cl16 | -151.070 | -0.13 | +5.95 | +8.53 |
| Cl17 | -151.175 | -0.02 | +6.65 | +8.74 |
| Cl18 | -151.070 | -0.13 | +6.33 | +7.85 |
| Cl19 | -151.334 | +0.14 | +4.72 | +9.14 |
| Cl20 | -150.998 | -0.20 | +7.08 | +8.21 |
| Cl21 | -150.964 | -0.23 | +6.98 | +7.59 |
| Cl22 | -151.395 | +0.20 | +6.15 | +8.71 |
| Cl23 | -151.359 | +0.16 | +4.74 | +9.23 |
| Cl24 | -151.097 | -0.10 | +7.31 | +8.34 |
| Cl25 | -151.125 | -0.07 | +6.03 | +8.64 |
| Cl26 | -151.439 | +0.24 | +5.43 | +9.08 |
| Cl27 | -151.322 | +0.13 | +4.86 | +8.44 |
| Cl28 | -151.511 | +0.31 | +4.53 | +9.54 |
| Cl29 | -151.075 | -0.12 | +5.70 | +8.23 |
| Cl30 | -151.026 | -0.17 | +6.95 | +7.57 |
| Cl31 | -151.204 | +0.01 | +5.72 | +8.52 |
| Cl32 | -150.947 | -0.25 | +7.10 | +8.10 |
| Cl33 | -151.008 | -0.19 | +7.03 | +7.76 |
| Cl34 | -151.101 | -0.10 | +5.98 | +8.84 |
| Cl35 | -151.126 | -0.07 | +6.57 | +8.50 |
| Cl36 | -151.106 | -0.09 | +6.46 | +7.73 |

The Madelung potentials are Ewald sums over point charges at the other nuclei. A higher one binds electrons more tightly, but it leaves out the atom's own charge and the shapes of its neighbours, so it need not follow small shifts. Their energy, E = ½ Σ qV, is -3.45 eV per atom with the Bader charges and -6.50 with the nominal ones.

### Ordering F4-316 (P1)

The cell has 60 atoms, and these vectors in Å, which fix the axes x, y and z and all fractional coordinates: a₁ = (10.7427, 0.0000, 0.0000); a₂ = (5.3527, 11.0882, 0.0000); a₃ = (5.3469, -0.0114, 16.2181). The density is that of r²SCAN+rVV10 in VASP at 600 eV, on a 3×2×2 mesh of k-points, and is tabulated on a grid of 160×180×250 points. A Hubbard U − J of 5.7 eV on the f shell of Eu is added, as calculated in VASP for this composition, chosen within the range tried to match HSE06's gap, and the structure is kept as it was relaxed, without a U and with the relaxation's own spins. That relaxation ended with no gap. The spins are in the lowest collinear order that was found for a cell of 60 atoms, with opposed sublattices.

```
       N       E                     dE             d eps       ncg     rms          rms(c)
DAV:   1     0.810470395952E+04    0.81047E+04   -0.24399E+05 12000   0.172E+03
DAV:   2     0.107076870231E+04   -0.70339E+04   -0.66085E+04 12345   0.575E+02
DAV:   3    -0.942618784975E+03   -0.20134E+04   -0.18973E+04 18495   0.323E+02
DAV:   4    -0.122782700321E+04   -0.28521E+03   -0.28131E+03 19290   0.144E+02
DAV:   5    -0.124704925678E+04   -0.19222E+02   -0.19078E+02 19740   0.437E+01
DAV:   6    -0.124829402845E+04   -0.12448E+01   -0.12397E+01 19125   0.113E+01    0.741E+01
DAV:   7    -0.109795545346E+04    0.15034E+03   -0.37380E+01 16485   0.322E+01    0.528E+01
DAV:   8    -0.109304890123E+04    0.49066E+01   -0.24716E+01 19635   0.177E+01    0.387E+01
DAV:   9    -0.109268226164E+04    0.36664E+00   -0.63474E+00 19725   0.627E+00    0.351E+01
DAV:  10    -0.109301830126E+04   -0.33604E+00   -0.90160E-01 19065   0.290E+00    0.229E+01
DAV:  11    -0.109352432605E+04   -0.50602E+00   -0.24301E+00 17640   0.464E+00    0.217E+01
DAV:  12    -0.109337833954E+04    0.14599E+00   -0.13689E+00 19350   0.280E+00    0.194E+01
DAV:  13    -0.109360144451E+04   -0.22310E+00   -0.19695E+00 19215   0.320E+00    0.112E+01
DAV:  14    -0.109366791338E+04   -0.66469E-01   -0.72162E-01 18810   0.220E+00    0.143E+01
DAV:  15    -0.109329038071E+04    0.37753E+00   -0.60885E+00 19335   0.441E+00    0.499E+00
DAV:  16    -0.109346219135E+04   -0.17181E+00   -0.29322E-01 18390   0.233E+00    0.537E+00
DAV:  17    -0.109343462483E+04    0.27567E-01   -0.57201E-02 19830   0.150E+00    0.430E+00
DAV:  18    -0.109340690098E+04    0.27724E-01   -0.15957E-01 18930   0.232E+00    0.320E+00
DAV:  19    -0.109341799835E+04   -0.11097E-01   -0.46785E-02 18960   0.473E-01    0.346E+00
DAV:  20    -0.109343178210E+04   -0.13784E-01   -0.16595E-02 20760   0.521E-01    0.384E+00
DAV:  21    -0.109340728118E+04    0.24501E-01   -0.19112E-02 20685   0.503E-01    0.304E+00
DAV:  22    -0.109342252197E+04   -0.15241E-01   -0.53761E-02 19755   0.766E-01    0.383E+00
DAV:  23    -0.109341671186E+04    0.58101E-02   -0.78848E-02 18420   0.682E-01    0.273E+00
DAV:  24    -0.109341543534E+04    0.12765E-02   -0.10303E-02 18195   0.299E-01    0.220E+00
DAV:  25    -0.109341463150E+04    0.80384E-03   -0.15750E-02 19950   0.420E-01    0.154E+00
DAV:  26    -0.109341661763E+04   -0.19861E-02   -0.54152E-03 17865   0.210E-01    0.159E+00
DAV:  27    -0.109341816290E+04   -0.15453E-02   -0.55828E-03 19020   0.240E-01    0.170E+00
DAV:  28    -0.109341785766E+04    0.30524E-03   -0.24153E-03 18090   0.125E-01    0.149E+00
DAV:  29    -0.109341818393E+04   -0.32627E-03   -0.86040E-04 18945   0.906E-02    0.149E+00
DAV:  30    -0.109341778164E+04    0.40229E-03   -0.21280E-03 18570   0.163E-01    0.128E+00
DAV:  31    -0.109341773383E+04    0.47806E-04   -0.19648E-03 18300   0.110E-01    0.101E+00
DAV:  32    -0.109341777198E+04   -0.38143E-04   -0.64867E-04 15330   0.692E-02    0.760E-01
DAV:  33    -0.109341798167E+04   -0.20969E-03   -0.46590E-04 13515   0.741E-02    0.507E-01
DAV:  34    -0.109341804539E+04   -0.63728E-04   -0.21457E-04 13980   0.557E-02    0.290E-01
DAV:  35    -0.109341815941E+04   -0.11401E-03   -0.86349E-04 17070   0.901E-02    0.255E-01
DAV:  36    -0.109341813214E+04    0.27271E-04   -0.43468E-04 15375   0.477E-02    0.122E-01
DAV:  37    -0.109341818526E+04   -0.53126E-04   -0.14810E-04 10860   0.284E-02    0.124E-01
DAV:  38    -0.109341823541E+04   -0.50149E-04   -0.79995E-05 10245   0.309E-02    0.133E-01
DAV:  39    -0.109341825964E+04   -0.24231E-04   -0.90553E-05 11235   0.307E-02    0.115E-01
DAV:  40    -0.109341828658E+04   -0.26933E-04   -0.70070E-05 10485   0.234E-02    0.899E-02
DAV:  41    -0.109341829598E+04   -0.94010E-05   -0.16409E-05  7995   0.153E-02
   1 F= -.10934183E+04 E0= -.10933962E+04  d E =-.441134E-01  mag=     0.0398
```

This is critic2's table, with the atoms in order of atomic number. Volumes are in bohr³, each of 0.14818 Å³. The last column has the valence electrons in each basin, and the columns cp, ncp and mult, which label the sites, aren't used. Nor are Pop and Lap, the sums of the whole density and its Laplacian, which the cusps spoil.

```
* Integrated atomic properties
# Integrable properties 1 to 4
# Id   cp   ncp   Name  Z   mult     Volume            Pop             Lap          electrons
  1    1    1      Cl   17  --   2.20812549E+02  1.90549367E+01  2.37233708E+00  7.65410617E+00
  2    2    2      Cl   17  --   2.12682892E+02  1.79738393E+01  1.08849948E+01  7.73407260E+00
  3    3    3      Cl   17  --   2.05443100E+02  1.72809688E+01  3.38684243E+01  7.62121570E+00
  4    4    4      Cl   17  --   2.30439039E+02  1.78349867E+01 -7.76645992E+00  7.77396860E+00
  5    5    5      Cl   17  --   2.50602235E+02  1.73726955E+01 -1.05131535E+01  7.80335020E+00
  6    6    6      Cl   17  --   2.45480277E+02  1.77744226E+01 -4.37798230E+00  7.82297249E+00
  7    7    7      Cl   17  --   2.45023126E+02  1.74658792E+01  3.13993251E+01  7.81094019E+00
  8    8    8      Cl   17  --   2.46086868E+02  1.77025842E+01 -1.01891939E+00  7.81348054E+00
  9    9    9      Cl   17  --   2.45367038E+02  1.76449304E+01  7.25153853E-01  7.77060355E+00
  10   10   10     Cl   17  --   2.26902530E+02  1.80640403E+01  6.02844499E-01  7.71183850E+00
  11   11   11     Cl   17  --   2.17412440E+02  1.72729891E+01  1.49105847E-01  7.65307254E+00
  12   12   12     Cl   17  --   2.03992687E+02  1.73904989E+01 -8.50224930E-01  7.60346573E+00
  13   13   13     Cl   17  --   2.33434425E+02  1.78863671E+01 -1.17751482E+01  7.70481465E+00
  14   14   14     Cl   17  --   2.33017580E+02  1.73695118E+01 -1.44514201E-01  7.72714928E+00
  15   15   15     Cl   17  --   2.32734439E+02  2.07088776E+01  3.32495208E+00  7.72377929E+00
  16   16   16     Cl   17  --   2.28285643E+02  1.76837147E+01 -1.00416762E+00  7.75631575E+00
  17   17   17     Cl   17  --   2.14213766E+02  1.83940846E+01 -5.77698594E+00  7.65399120E+00
  18   18   18     Cl   17  --   2.19103143E+02  1.77293288E+01  3.96102488E+00  7.73904591E+00
  19   19   19     Cl   17  --   2.28149972E+02  1.73796553E+01  9.15349061E+00  7.65689292E+00
  20   20   20     Cl   17  --   2.13112954E+02  1.73175720E+01  1.38381686E+01  7.73607447E+00
  21   21   21     Cl   17  --   2.05023266E+02  1.74934667E+01  5.21683998E+01  7.62093567E+00
  22   22   22     Cl   17  --   2.30457842E+02  1.79089788E+01 -9.18372199E+00  7.77164577E+00
  23   23   23     Cl   17  --   2.36047679E+02  1.76901923E+01 -6.05648766E+01  7.79624266E+00
  24   24   24     Cl   17  --   2.46811820E+02  1.79043093E+01 -8.84355405E+00  7.82573915E+00
  25   25   25     Cl   17  --   2.47123677E+02  1.76035646E+01 -5.44113666E+00  7.81221036E+00
  26   26   26     Cl   17  --   2.45304733E+02  1.76301658E+01  7.67696787E+00  7.76852481E+00
  27   27   27     Cl   17  --   2.48497734E+02  1.86423083E+01 -1.56818424E+01  7.81367428E+00
  28   28   28     Cl   17  --   2.37930582E+02  1.75496516E+01  1.85075764E+01  7.76899627E+00
  29   29   29     Cl   17  --   2.36095876E+02  1.76086122E+01  1.67667068E+00  7.78668312E+00
  30   30   30     Cl   17  --   2.15662902E+02  1.90678988E+01 -2.50706265E+00  7.72741581E+00
  31   31   31     Cl   17  --   2.41891257E+02  1.81574169E+01  9.44788592E-01  7.76736326E+00
  32   32   32     Cl   17  --   2.33489054E+02  1.73633263E+01  2.48267860E+00  7.71962502E+00
  33   33   33     Cl   17  --   2.34525641E+02  1.87732399E+01  2.22779320E-01  7.72824936E+00
  34   34   34     Cl   17  --   2.26446548E+02  1.76910078E+01  7.69105897E-01  7.70251093E+00
  35   35   35     Cl   17  --   2.30445941E+02  1.74736200E+01  5.42977593E-01  7.82041731E+00
  36   36   36     Cl   17  --   2.14277283E+02  1.84471554E+01  5.79840143E-01  7.68262808E+00
  37   37   37     Ca   20  --   8.62810794E+01  1.80935759E+01  6.12513768E-02  8.42947692E+00
  38   38   38     Ca   20  --   8.58354655E+01  1.81806448E+01  1.26959817E+00  8.42535174E+00
  39   39   39     Sr   38  --   1.23616516E+02  3.48806820E+01 -2.07552346E+00  8.39492667E+00
  40   40   40     Sr   38  --   1.23048253E+02  3.93013902E+01  4.43747478E+00  8.39520526E+00
  41   41   41     Cs   55  --   2.68545409E+02  5.25475923E+01 -3.88781823E-01  8.11801860E+00
  42   42   42     Cs   55  --   2.66598742E+02  5.22141339E+01  6.01973632E+00  8.11831188E+00
  43   43   43     Cs   55  --   2.66708823E+02  5.21514890E+01  4.12828646E+00  8.11780315E+00
  44   44   44     Cs   55  --   2.68110393E+02  5.20332546E+01 -1.57738250E+00  8.11767347E+00
  45   45   45     Cs   55  --   2.67307224E+02  5.18796335E+01  7.46737692E-02  8.11872018E+00
  46   46   46     Cs   55  --   2.68323692E+02  5.18644767E+01 -1.79119741E+00  8.11857637E+00
  47   47   47     Cs   55  --   2.66857986E+02  5.25423449E+01  3.58889425E-01  8.11905318E+00
  48   48   48     Cs   55  --   2.69096267E+02  5.20218467E+01 -1.10572872E+00  8.11617100E+00
  49   49   49     Cs   55  --   2.69962156E+02  5.21005029E+01 -2.21511465E+00  8.11562815E+00
  50   50   50     Cs   55  --   2.67760887E+02  7.05316756E+01  3.71976727E+01  8.11816999E+00
  51   51   51     Cs   55  --   2.69906667E+02  5.47236455E+01  6.83209437E+00  8.11923464E+00
  52   52   52     Cs   55  --   2.70457057E+02  5.36727674E+01  6.25967615E+00  8.11934575E+00
  53   53   53     Eu   63  --   1.30260865E+02  6.01468494E+01 -6.49744363E+00  1.53528176E+01
  54   54   54     Eu   63  --   1.29020376E+02  1.08228988E+02  3.11264459E+00  1.53336312E+01
  55   55   55     Hg   80  --   1.32070216E+02  7.55644518E+01 -2.32637782E+01  1.90666630E+01
  56   56   56     Hg   80  --   1.40441175E+02  8.65502480E+01 -7.09659577E+01  1.91212712E+01
  57   57   57     Hg   80  --   1.35160900E+02  7.73936847E+01 -6.31773400E+00  1.90373144E+01
  58   58   58     Hg   80  --   1.37137218E+02  7.61808754E+01 -1.17263253E+01  1.90992258E+01
  59   59   59     Pb   82  --   1.52592687E+02  7.81775820E+01  1.24243238E+01  1.46742854E+01
  60   60   60     Pb   82  --   1.59375697E+02  7.49448450E+01 -4.65321071E+00  1.46691146E+01
------------------------------------------------------------------------------------------------
  Sum                            1.30368043E+04  2.04023398E+03 -1.77839965E-11  5.46000002E+02
```

critic2 took 25.7 s, reading the grids included, with 16 threads (AMD EPYC).

The basins hold 546.000 of the cell's 546 valence electrons, and fill 1931.86 of its 1931.86 Å³. An atom's charge is the valence count that the calculation gives it, less the electrons N in its basin. Its radius is that of a sphere of the basin's volume.

The moments are sums of VASP's spin density in soft-edged spheres round the atoms, as large as can be without overlapping (radii Eu 1.26 Å). They miss the spin between the spheres, so they can lie below VASP's projected moments.

| Site | Atoms | Fractional position | Valence | N | Charge (e) | Volume (Å³) | Radius (Å) | Moment in a sphere (μB) |
| --- | --- | --- | --- | --- | --- | --- | --- | --- |
| Cs1 | 1 | 0.666 0.015 0.657 | 9 | 8.118 | +0.882 | 39.79 | 2.12 | 0.00 |
| Cs2 | 1 | 0.823 0.023 0.334 | 9 | 8.118 | +0.882 | 39.51 | 2.11 | 0.00 |
| Cs3 | 1 | 0.096 0.478 0.334 | 9 | 8.118 | +0.882 | 39.52 | 2.11 | 0.00 |
| Cs4 | 1 | 0.934 0.485 0.658 | 9 | 8.118 | +0.882 | 39.73 | 2.12 | 0.00 |
| Cs5 | 1 | 0.984 0.025 0.006 | 9 | 8.119 | +0.881 | 39.61 | 2.11 | 0.00 |
| Cs6 | 1 | 0.261 0.475 0.006 | 9 | 8.119 | +0.881 | 39.76 | 2.12 | 0.00 |
| Cs7 | 1 | 0.168 0.013 0.653 | 9 | 8.119 | +0.881 | 39.54 | 2.11 | 0.00 |
| Cs8 | 1 | 0.321 0.020 0.335 | 9 | 8.116 | +0.884 | 39.88 | 2.12 | 0.00 |
| Cs9 | 1 | 0.590 0.481 0.335 | 9 | 8.116 | +0.884 | 40.00 | 2.12 | 0.00 |
| Cs10 | 1 | 0.425 0.490 0.652 | 9 | 8.118 | +0.882 | 39.68 | 2.12 | 0.00 |
| Cs11 | 1 | 0.483 0.022 0.011 | 9 | 8.119 | +0.881 | 40.00 | 2.12 | 0.00 |
| Cs12 | 1 | 0.755 0.477 0.011 | 9 | 8.119 | +0.881 | 40.08 | 2.12 | 0.00 |
| Sr1 | 1 | 0.290 0.750 0.170 | 10 | 8.395 | +1.605 | 18.32 | 1.64 | 0.00 |
| Sr2 | 1 | 0.794 0.749 0.163 | 10 | 8.395 | +1.605 | 18.23 | 1.63 | 0.00 |
| Ca1 | 1 | 0.877 0.246 0.500 | 10 | 8.430 | +1.570 | 12.79 | 1.45 | 0.00 |
| Ca2 | 1 | 0.709 0.251 0.832 | 10 | 8.425 | +1.575 | 12.72 | 1.45 | 0.00 |
| Eu1 | 1 | 0.958 0.757 0.828 | 17 | 15.353 | +1.647 | 19.30 | 1.66 | +6.77 |
| Eu2 | 1 | 0.456 0.745 0.836 | 17 | 15.334 | +1.666 | 19.12 | 1.66 | -6.75 |
| Hg1 | 1 | 0.374 0.257 0.494 | 20 | 19.067 | +0.933 | 19.57 | 1.67 | 0.00 |
| Hg2 | 1 | 0.544 0.249 0.167 | 20 | 19.121 | +0.879 | 20.81 | 1.71 | 0.00 |
| Hg3 | 1 | 0.128 0.749 0.496 | 20 | 19.037 | +0.963 | 20.03 | 1.68 | 0.00 |
| Hg4 | 1 | 0.042 0.249 0.170 | 20 | 19.099 | +0.901 | 20.32 | 1.69 | 0.00 |
| Pb1 | 1 | 0.211 0.250 0.830 | 16 | 14.674 | +1.326 | 22.61 | 1.75 | 0.00 |
| Pb2 | 1 | 0.632 0.752 0.497 | 16 | 14.669 | +1.331 | 23.62 | 1.78 | 0.00 |
| Cl1 | 1 | 0.869 0.749 0.539 | 7 | 7.654 | -0.654 | 32.72 | 1.98 | 0.00 |
| Cl2 | 1 | 0.125 0.250 0.499 | 7 | 7.734 | -0.734 | 31.52 | 1.96 | 0.00 |
| Cl3 | 1 | 0.290 0.250 0.170 | 7 | 7.621 | -0.621 | 30.44 | 1.94 | 0.00 |
| Cl4 | 1 | 0.936 0.282 0.833 | 7 | 7.774 | -0.774 | 34.15 | 2.01 | 0.00 |
| Cl5 | 1 | 0.728 0.751 0.786 | 7 | 7.803 | -0.803 | 37.14 | 2.07 | 0.00 |
| Cl6 | 1 | 0.070 0.750 0.114 | 7 | 7.823 | -0.823 | 36.38 | 2.06 | 0.00 |
| Cl7 | 1 | 0.450 0.747 0.999 | 7 | 7.811 | -0.811 | 36.31 | 2.05 | +0.01 |
| Cl8 | 1 | 0.858 0.007 0.828 | 7 | 7.814 | -0.814 | 36.47 | 2.06 | -0.01 |
| Cl9 | 1 | 0.102 0.506 0.825 | 7 | 7.771 | -0.771 | 36.36 | 2.06 | -0.01 |
| Cl10 | 1 | 0.098 0.757 0.660 | 7 | 7.712 | -0.712 | 33.62 | 2.00 | -0.01 |
| Cl11 | 1 | 0.247 0.503 0.499 | 7 | 7.653 | -0.653 | 32.22 | 1.97 | 0.00 |
| Cl12 | 1 | 0.456 0.251 0.338 | 7 | 7.604 | -0.604 | 30.23 | 1.93 | 0.00 |
| Cl13 | 1 | 0.136 0.752 0.340 | 7 | 7.705 | -0.705 | 34.59 | 2.02 | 0.00 |
| Cl14 | 1 | 0.166 0.005 0.166 | 7 | 7.727 | -0.727 | 34.53 | 2.02 | 0.00 |
| Cl15 | 1 | 0.419 0.494 0.168 | 7 | 7.724 | -0.724 | 34.49 | 2.02 | 0.00 |
| Cl16 | 1 | 0.997 0.001 0.500 | 7 | 7.756 | -0.756 | 33.83 | 2.01 | 0.00 |
| Cl17 | 1 | 0.299 0.250 0.653 | 7 | 7.654 | -0.654 | 31.74 | 1.96 | 0.00 |
| Cl18 | 1 | 0.626 0.249 0.997 | 7 | 7.739 | -0.739 | 32.47 | 1.98 | 0.00 |
| Cl19 | 1 | 0.380 0.752 0.465 | 7 | 7.657 | -0.657 | 33.81 | 2.01 | 0.00 |
| Cl20 | 1 | 0.626 0.252 0.498 | 7 | 7.736 | -0.736 | 31.58 | 1.96 | 0.00 |
| Cl21 | 1 | 0.794 0.249 0.170 | 7 | 7.621 | -0.621 | 30.38 | 1.94 | 0.00 |
| Cl22 | 1 | 0.483 0.216 0.833 | 7 | 7.772 | -0.772 | 34.15 | 2.01 | 0.00 |
| Cl23 | 1 | 0.181 0.750 0.882 | 7 | 7.796 | -0.796 | 34.98 | 2.03 | 0.00 |
| Cl24 | 1 | 0.518 0.750 0.218 | 7 | 7.826 | -0.826 | 36.57 | 2.06 | 0.00 |
| Cl25 | 1 | 0.804 0.753 0.993 | 7 | 7.812 | -0.812 | 36.62 | 2.06 | -0.01 |
| Cl26 | 1 | 0.316 0.995 0.833 | 7 | 7.769 | -0.769 | 36.35 | 2.05 | +0.01 |
| Cl27 | 1 | 0.561 0.495 0.832 | 7 | 7.814 | -0.814 | 36.82 | 2.06 | +0.01 |
| Cl28 | 1 | 0.476 0.749 0.670 | 7 | 7.769 | -0.769 | 35.26 | 2.03 | +0.01 |
| Cl29 | 1 | 0.759 0.492 0.500 | 7 | 7.787 | -0.787 | 34.99 | 2.03 | 0.00 |
| Cl30 | 1 | 0.957 0.250 0.336 | 7 | 7.727 | -0.727 | 31.96 | 1.97 | 0.00 |
| Cl31 | 1 | 0.783 0.750 0.332 | 7 | 7.767 | -0.767 | 35.84 | 2.05 | 0.00 |
| Cl32 | 1 | 0.667 0.005 0.166 | 7 | 7.720 | -0.720 | 34.60 | 2.02 | 0.00 |
| Cl33 | 1 | 0.920 0.494 0.164 | 7 | 7.728 | -0.728 | 34.75 | 2.02 | 0.00 |
| Cl34 | 1 | 0.500 0.006 0.498 | 7 | 7.702 | -0.702 | 33.56 | 2.00 | 0.00 |
| Cl35 | 1 | 0.791 0.251 0.666 | 7 | 7.820 | -0.820 | 34.15 | 2.01 | 0.00 |
| Cl36 | 1 | 0.125 0.251 0.000 | 7 | 7.683 | -0.683 | 31.75 | 1.96 | 0.00 |

For an error bar the charges were found again in r²SCAN+U with lighter settings: 500 eV, a 1×1×1 mesh, a grid of 128×150×216 points and no rVV10.

```
* Integrated atomic properties
# Integrable properties 1 to 4
# Id   cp   ncp   Name  Z   mult     Volume            Pop             Lap          electrons
  1    1    1      Cl   17  --   2.20133893E+02  1.69283128E+01 -4.06432834E+00  7.64195820E+00
  2    2    2      Cl   17  --   2.12515685E+02  1.72488700E+01  2.24267444E+00  7.73901182E+00
  3    3    3      Cl   17  --   2.04905472E+02  1.71423366E+01  1.60558959E+01  7.61513857E+00
  4    4    4      Cl   17  --   2.29831476E+02  1.80538486E+01  5.67667835E-01  7.76493852E+00
  5    5    5      Cl   17  --   2.50347505E+02  1.83250822E+01 -8.38009236E+00  7.80712398E+00
  6    6    6      Cl   17  --   2.45287808E+02  1.73515299E+01 -3.13194371E+00  7.82636492E+00
  7    7    7      Cl   17  --   2.45015101E+02  1.73614139E+01  6.70137153E-01  7.81072136E+00
  8    8    8      Cl   17  --   2.46080744E+02  1.93540407E+01  4.81700250E+00  7.81385956E+00
  9    9    9      Cl   17  --   2.45323173E+02  2.10913482E+01  1.24610984E+00  7.77074333E+00
  10   10   10     Cl   17  --   2.27526770E+02  1.70206514E+01  9.67759446E-01  7.72111380E+00
  11   11   11     Cl   17  --   2.17291449E+02  1.70260688E+01 -1.14177053E+00  7.65564395E+00
  12   12   12     Cl   17  --   2.04022078E+02  1.77558093E+01 -3.00099621E+00  7.60178545E+00
  13   13   13     Cl   17  --   2.33930887E+02  1.71769171E+01  4.57789843E+00  7.71353036E+00
  14   14   14     Cl   17  --   2.33050266E+02  1.81647566E+01 -4.45867609E-01  7.73350794E+00
  15   15   15     Cl   17  --   2.32782001E+02  1.74472823E+01  1.26123466E+00  7.73060077E+00
  16   16   16     Cl   17  --   2.28242181E+02  1.78997886E+01 -1.39005974E+00  7.76073054E+00
  17   17   17     Cl   17  --   2.14393980E+02  1.74181247E+01 -1.95756645E+00  7.65536526E+00
  18   18   18     Cl   17  --   2.19111391E+02  1.70534785E+01 -7.45455625E-01  7.73743268E+00
  19   19   19     Cl   17  --   2.27527450E+02  1.70724278E+01  1.07750193E+01  7.64511421E+00
  20   20   20     Cl   17  --   2.12944777E+02  1.76146267E+01  1.37714966E+01  7.74105798E+00
  21   21   21     Cl   17  --   2.04479957E+02  1.69843150E+01  2.47752029E+01  7.61486735E+00
  22   22   22     Cl   17  --   2.29827676E+02  1.80438930E+01  2.27239434E+00  7.76240750E+00
  23   23   23     Cl   17  --   2.35832035E+02  1.70880977E+01 -5.27191704E+00  7.79992916E+00
  24   24   24     Cl   17  --   2.46686832E+02  1.75859260E+01 -8.70909093E+00  7.82915807E+00
  25   25   25     Cl   17  --   2.47391452E+02  1.77715751E+01 -4.43736107E+00  7.81354326E+00
  26   26   26     Cl   17  --   2.45112501E+02  1.73405688E+01 -9.25270471E-01  7.76998003E+00
  27   27   27     Cl   17  --   2.48271706E+02  1.77236500E+01  9.32364111E-01  7.81375834E+00
  28   28   28     Cl   17  --   2.38049425E+02  1.75255241E+01  3.35438777E+00  7.77026800E+00
  29   29   29     Cl   17  --   2.35762169E+02  1.96722675E+01  1.18231376E+00  7.78367525E+00
  30   30   30     Cl   17  --   2.15647937E+02  1.70407044E+01 -3.48574459E-01  7.72542845E+00
  31   31   31     Cl   17  --   2.42016310E+02  1.70955429E+01 -2.76615156E-01  7.76689095E+00
  32   32   32     Cl   17  --   2.33530886E+02  1.82922610E+01  2.62231887E+00  7.72644102E+00
  33   33   33     Cl   17  --   2.34563911E+02  1.74299194E+01  9.96852987E-01  7.73485441E+00
  34   34   34     Cl   17  --   2.26100538E+02  1.74995445E+01  6.00785218E-01  7.69924108E+00
  35   35   35     Cl   17  --   2.30606298E+02  1.79032169E+01 -3.90816230E+00  7.82078486E+00
  36   36   36     Cl   17  --   2.14284309E+02  1.84110319E+01  9.87552651E-01  7.68046021E+00
  37   37   37     Ca   20  --   8.65845788E+01  2.12152390E+01  9.61535201E-01  8.43415961E+00
  38   38   38     Ca   20  --   8.62684409E+01  1.74889655E+01 -8.93654525E+00  8.43528863E+00
  39   39   39     Sr   38  --   1.23618077E+02  3.47524490E+01  4.62778773E+00  8.38929358E+00
  40   40   40     Sr   38  --   1.22989023E+02  3.50241735E+01  3.55274781E+00  8.38923108E+00
  41   41   41     Cs   55  --   2.68720914E+02  5.21064444E+01  1.85054557E+00  8.11662112E+00
  42   42   42     Cs   55  --   2.66774461E+02  5.17899169E+01 -1.45475676E+00  8.11727234E+00
  43   43   43     Cs   55  --   2.66880637E+02  5.24501003E+01 -4.82346025E-01  8.11678130E+00
  44   44   44     Cs   55  --   2.68315043E+02  5.20073612E+01  1.31636598E+00  8.11640675E+00
  45   45   45     Cs   55  --   2.67584050E+02  5.42615128E+01 -2.43532332E+00  8.11754615E+00
  46   46   46     Cs   55  --   2.68575365E+02  5.15485064E+01 -8.30581946E-01  8.11738406E+00
  47   47   47     Cs   55  --   2.66957341E+02  5.27425785E+01 -1.08056661E+00  8.11763323E+00
  48   48   48     Cs   55  --   2.69391921E+02  5.41473781E+01  3.03369102E+00  8.11513032E+00
  49   49   49     Cs   55  --   2.70252606E+02  5.19043353E+01  7.59088614E-01  8.11461193E+00
  50   50   50     Cs   55  --   2.67855490E+02  5.20286473E+01 -2.23930611E+00  8.11683338E+00
  51   51   51     Cs   55  --   2.70043576E+02  5.19440779E+01 -2.46135836E+00  8.11781198E+00
  52   52   52     Cs   55  --   2.70598047E+02  5.05879518E+01  2.46492849E+00  8.11796709E+00
  53   53   53     Eu   63  --   1.30852992E+02  5.80024016E+01  8.69344034E+00  1.53747714E+01
  54   54   54     Eu   63  --   1.28645035E+02  5.72181858E+01  6.69692025E+00  1.53032334E+01
  55   55   55     Hg   80  --   1.32114181E+02  7.30224357E+01 -1.83096314E+01  1.90666798E+01
  56   56   56     Hg   80  --   1.40926302E+02  7.76941931E+01 -3.37649793E+01  1.91323204E+01
  57   57   57     Hg   80  --   1.35375977E+02  7.28842469E+01 -7.30349199E+00  1.90446786E+01
  58   58   58     Hg   80  --   1.37476694E+02  7.19652254E+01 -6.82922226E+00  1.91061911E+01
  59   59   59     Pb   82  --   1.52701186E+02  7.48739629E+01  2.79366174E+00  1.46739828E+01
  60   60   60     Pb   82  --   1.58874323E+02  7.74495086E+01  2.83539984E+00  1.46507402E+01
------------------------------------------------------------------------------------------------
  Sum                            1.30368043E+04  1.93702455E+03 -1.68074443E-11  5.46000001E+02
```

critic2 took 26.6 s, reading the grids included, with 16 threads (Intel(R) Xeon(R) Processor).

The error bar is the size of the change in each element's mean. It covers the settings, but neither the functional nor the choice of how to divide space.

| Element | First run (e) | Lighter settings (e) | ± |
| --- | --- | --- | --- |
| Cs | +0.882 | +0.883 | 0.001 |
| Sr | +1.605 | +1.611 | 0.006 |
| Ca | +1.573 | +1.565 | 0.007 |
| Eu | +1.657 | +1.661 | 0.004 |
| Hg | +0.919 | +0.913 | 0.006 |
| Pb | +1.328 | +1.338 | 0.009 |
| Cl | -0.738 | -0.739 | 0.000 |

Hirshfeld's rule divides space otherwise. It shares the density at each point among the atoms in proportion to their free, neutral densities, and usually gives smaller charges. Here it was applied to the smooth valence density of the first run.

```
* Integrated atomic properties
# Integrable properties 1 to 4
# Id   cp   ncp   Name  Z   mult     Volume            Pop             Lap          electrons
  1    1    1      Cl   17  --   1.67753983E+02  1.86101100E+01 -9.96906252E-01  7.21119135E+00
  2    2    2      Cl   17  --   1.58712717E+02  1.74394418E+01 -1.20311679E+00  7.20452842E+00
  3    3    3      Cl   17  --   1.61868907E+02  1.68706720E+01 -8.77800493E-01  7.21361825E+00
  4    4    4      Cl   17  --   1.63572820E+02  1.72501269E+01 -1.34575512E+00  7.19348096E+00
  5    5    5      Cl   17  --   1.68195725E+02  1.67700157E+01 -1.36551711E+00  7.20645680E+00
  6    6    6      Cl   17  --   1.65710685E+02  1.71581517E+01 -1.45576781E+00  7.21178465E+00
  7    7    7      Cl   17  --   1.66374849E+02  1.68565557E+01 -1.40534067E+00  7.20708745E+00
  8    8    8      Cl   17  --   1.66565223E+02  1.70741312E+01 -1.44409604E+00  7.19133121E+00
  9    9    9      Cl   17  --   1.70397868E+02  1.70794820E+01 -1.30722031E+00  7.20906423E+00
  10   10   10     Cl   17  --   1.66586211E+02  1.75653790E+01 -1.12358147E+00  7.21730800E+00
  11   11   11     Cl   17  --   1.68089313E+02  1.68619348E+01 -8.94301078E-01  7.24450509E+00
  12   12   12     Cl   17  --   1.61475735E+02  1.69862075E+01 -8.41085504E-01  7.20187958E+00
  13   13   13     Cl   17  --   1.69277893E+02  1.73885447E+01 -1.11881014E+00  7.21052023E+00
  14   14   14     Cl   17  --   1.67285027E+02  1.68488860E+01 -1.19086799E+00  7.21039887E+00
  15   15   15     Cl   17  --   1.67369621E+02  2.01893846E+01 -1.23192299E+00  7.20817881E+00
  16   16   16     Cl   17  --   1.66614036E+02  1.71485116E+01 -1.21380940E+00  7.22561858E+00
  17   17   17     Cl   17  --   1.63355701E+02  1.79369816E+01 -1.01763349E+00  7.19924096E+00
  18   18   18     Cl   17  --   1.61959263E+02  1.71955274E+01 -1.21622351E+00  7.21003108E+00
  19   19   19     Cl   17  --   1.71851091E+02  1.69350632E+01 -9.79250769E-01  7.21438023E+00
  20   20   20     Cl   17  --   1.58894303E+02  1.67823929E+01 -1.19547577E+00  7.20576273E+00
  21   21   21     Cl   17  --   1.61602972E+02  1.70828840E+01 -8.80802111E-01  7.21306070E+00
  22   22   22     Cl   17  --   1.63466355E+02  1.73246293E+01 -1.34530342E+00  7.19162602E+00
  23   23   23     Cl   17  --   1.63666778E+02  1.70926657E+01 -1.35754751E+00  7.20468618E+00
  24   24   24     Cl   17  --   1.67417778E+02  1.72876163E+01 -1.45844745E+00  7.21413432E+00
  25   25   25     Cl   17  --   1.67181245E+02  1.69944874E+01 -1.41869066E+00  7.20863780E+00
  26   26   26     Cl   17  --   1.70439881E+02  1.70652198E+01 -1.29306922E+00  7.20741307E+00
  27   27   27     Cl   17  --   1.67464462E+02  1.80136126E+01 -1.44648438E+00  7.19117243E+00
  28   28   28     Cl   17  --   1.68296376E+02  1.69976666E+01 -1.26916565E+00  7.22089783E+00
  29   29   29     Cl   17  --   1.67172708E+02  1.70266916E+01 -1.35576407E+00  7.20898457E+00
  30   30   30     Cl   17  --   1.60554361E+02  1.85362367E+01 -1.21267998E+00  7.20062745E+00
  31   31   31     Cl   17  --   1.69550622E+02  1.75985508E+01 -1.31230309E+00  7.21160147E+00
  32   32   32     Cl   17  --   1.67783978E+02  1.68457606E+01 -1.18461283E+00  7.20594301E+00
  33   33   33     Cl   17  --   1.67987217E+02  1.82536746E+01 -1.20522612E+00  7.21253474E+00
  34   34   34     Cl   17  --   1.69014487E+02  1.72216533E+01 -1.07057318E+00  7.23522919E+00
  35   35   35     Cl   17  --   1.60913784E+02  1.68269611E+01 -1.48501567E+00  7.18058451E+00
  36   36   36     Cl   17  --   1.63204667E+02  1.79761608E+01 -1.07782210E+00  7.21378291E+00
  37   37   37     Ca   20  --   2.20126998E+02  1.94729834E+01  2.95231435E+00  9.79217674E+00
  38   38   38     Ca   20  --   2.27416064E+02  1.95535816E+01  2.95532701E+00  9.78183059E+00
  39   39   39     Sr   38  --   2.90571452E+02  3.62048578E+01  3.04154905E+00  9.70843679E+00
  40   40   40     Sr   38  --   2.90721939E+02  4.06272913E+01  3.03152384E+00  9.71034845E+00
  41   41   41     Cs   55  --   3.57983334E+02  5.31783541E+01  1.73518303E+00  8.74307180E+00
  42   42   42     Cs   55  --   3.56319274E+02  5.28654170E+01  1.80381979E+00  8.76353140E+00
  43   43   43     Cs   55  --   3.56711374E+02  5.28045179E+01  1.81510171E+00  8.76471501E+00
  44   44   44     Cs   55  --   3.57821225E+02  5.26675690E+01  1.74867657E+00  8.74616618E+00
  45   45   45     Cs   55  --   3.53797770E+02  5.25042476E+01  1.71105868E+00  8.73765386E+00
  46   46   46     Cs   55  --   3.55144320E+02  5.24871491E+01  1.71108083E+00  8.73560631E+00
  47   47   47     Cs   55  --   3.55707994E+02  5.31780473E+01  1.74942769E+00  8.74899512E+00
  48   48   48     Cs   55  --   3.59260577E+02  5.26691004E+01  1.78734252E+00  8.75746355E+00
  49   49   49     Cs   55  --   3.60374323E+02  5.27474191E+01  1.78962209E+00  8.75656186E+00
  50   50   50     Cs   55  --   3.57292651E+02  7.11687649E+01  1.76131651E+00  8.74943142E+00
  51   51   51     Cs   55  --   3.56554394E+02  5.53437316E+01  1.69780596E+00  8.73370548E+00
  52   52   52     Cs   55  --   3.57283530E+02  5.42916476E+01  1.69998476E+00  8.73265053E+00
  53   53   53     Eu   63  --   2.92578055E+02  6.14854457E+01  2.88028666E+00  1.66769983E+01
  54   54   54     Eu   63  --   2.92469379E+02  1.09576708E+02  2.77630758E+00  1.66668323E+01
  55   55   55     Hg   80  --   1.65954711E+02  7.60275271E+01  3.93096174E-01  1.95294557E+01
  56   56   56     Hg   80  --   1.72856647E+02  8.69611156E+01  3.85457046E-01  1.95321100E+01
  57   57   57     Hg   80  --   1.73058421E+02  7.78734279E+01  5.05786206E-01  1.95164461E+01
  58   58   58     Hg   80  --   1.70284161E+02  7.66127009E+01  3.97711220E-01  1.95309251E+01
  59   59   59     Pb   82  --   2.38719103E+02  7.90452372E+01  1.73509883E+00  1.55454087E+01
  60   60   60     Pb   82  --   2.50167949E+02  7.57951655E+01  1.73311202E+00  1.55221972E+01
------------------------------------------------------------------------------------------------
  Sum                            1.30368043E+04  2.04023398E+03 -3.48809648E-09  5.46000002E+02
```

critic2 took 48.9 s, reading the grids included, with 16 threads (AMD EPYC).

| Element | Valence | Mean N | Hirshfeld charge (e) | Bader charge (e) |
| --- | --- | --- | --- | --- |
| Cs | 9 | 8.747 | +0.253 | +0.882 |
| Sr | 10 | 9.709 | +0.291 | +1.605 |
| Ca | 10 | 9.787 | +0.213 | +1.573 |
| Eu | 17 | 16.672 | +0.328 | +1.657 |
| Hg | 20 | 19.527 | +0.473 | +0.919 |
| Pb | 16 | 15.534 | +0.466 | +1.328 |
| Cl | 7 | 7.209 | -0.209 | -0.738 |

The nominal charges are oxidation states that were assumed with the composition, and not calculated, so they need not be this structure's. Against them the mean Bader charges are Cs +0.88 for +1 (88%), Sr +1.60 for +2 (80%), Ca +1.57 for +2 (79%), Eu +1.66 for +2 (83%), Hg +0.92 for +2 (46%), Pb +1.33 for +2 (66%) and Cl -0.74 for -1 (74%).

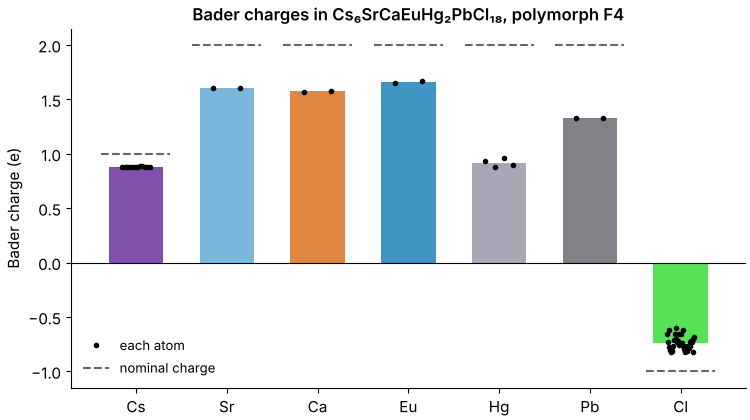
Ordering F4-316 (P1). The Bader charge of each atom (dots) and each element's mean (bars), with the assumed nominal charges (dashed).

Neighbours are pairs with no third atom in the sphere that they span, and within 1.2 times either atom's nearest distance, with each distance scaled by the two covalent radii. A contact with under a fifth of the density of the densest one between the same elements is left out, as is one whose line dips twice. Along each pair's straight line the density of all electrons was interpolated, and its least value found. That lies close to the bond critical point of an unbent bond. It is low where closed shells touch, and higher where electrons are shared. Its place divides the distance into two radii.

| Pair | Distance (Å) | In the cell | Least density (e/Å³) | First radius (Å) | Second radius (Å) |
| --- | --- | --- | --- | --- | --- |
| Hg1–Cl12 | 2.538 | 1 | 0.424 | 1.27 | 1.27 |
| Hg1–Cl17 | 2.578 | 1 | 0.391 | 1.29 | 1.29 |
| Hg3–Cl19 | 2.608 | 1 | 0.368 | 1.30 | 1.30 |
| Hg3–Cl13 | 2.632 | 1 | 0.349 | 1.32 | 1.32 |
| Hg3–Cl1 | 2.647 | 1 | 0.339 | 1.32 | 1.32 |
| Hg4–Cl3 | 2.668 | 1 | 0.324 | 1.33 | 1.33 |
| Hg4–Cl21 | 2.674 | 1 | 0.319 | 1.34 | 1.34 |
| Hg1–Cl2 | 2.694 | 1 | 0.305 | 1.35 | 1.35 |
| Hg2–Cl21 | 2.696 | 1 | 0.306 | 1.35 | 1.35 |
| Hg4–Cl30 | 2.701 | 1 | 0.301 | 1.35 | 1.35 |
| Hg1–Cl20 | 2.702 | 1 | 0.300 | 1.35 | 1.35 |
| Hg2–Cl32 | 2.705 | 1 | 0.303 | 1.35 | 1.35 |
| Hg2–Cl3 | 2.705 | 1 | 0.300 | 1.35 | 1.35 |
| Hg4–Cl14 | 2.712 | 1 | 0.298 | 1.36 | 1.36 |
| Hg4–Cl33 | 2.717 | 1 | 0.295 | 1.36 | 1.36 |
| Hg2–Cl15 | 2.720 | 1 | 0.294 | 1.36 | 1.36 |
| Hg3–Cl11 | 2.728 | 1 | 0.284 | 1.36 | 1.36 |
| Hg3–Cl10 | 2.730 | 1 | 0.287 | 1.36 | 1.36 |
| Hg1–Cl11 | 2.736 | 1 | 0.283 | 1.37 | 1.37 |
| Hg4–Cl36 | 2.752 | 1 | 0.274 | 1.38 | 1.38 |
| Hg2–Cl18 | 2.761 | 1 | 0.267 | 1.38 | 1.38 |
| Hg2–Cl12 | 2.762 | 1 | 0.264 | 1.38 | 1.38 |
| Hg1–Cl34 | 2.786 | 1 | 0.255 | 1.39 | 1.39 |
| Hg3–Cl16 | 2.793 | 1 | 0.248 | 1.40 | 1.40 |
| Pb1–Cl36 | 2.761 | 1 | 0.283 | 1.38 | 1.38 |
| Pb1–Cl22 | 2.779 | 1 | 0.272 | 1.39 | 1.39 |
| Pb2–Cl31 | 2.785 | 1 | 0.272 | 1.39 | 1.39 |
| Pb1–Cl4 | 2.791 | 1 | 0.266 | 1.40 | 1.40 |
| Pb2–Cl34 | 2.812 | 1 | 0.257 | 1.41 | 1.41 |
| Pb1–Cl26 | 2.838 | 1 | 0.245 | 1.42 | 1.42 |
| Pb2–Cl1 | 2.841 | 1 | 0.243 | 1.42 | 1.42 |
| Pb1–Cl9 | 2.848 | 1 | 0.240 | 1.42 | 1.42 |
| Pb1–Cl17 | 2.868 | 1 | 0.228 | 1.43 | 1.43 |
| Pb2–Cl29 | 2.883 | 1 | 0.223 | 1.44 | 1.44 |
| Pb2–Cl28 | 2.901 | 1 | 0.218 | 1.45 | 1.45 |
| Pb2–Cl19 | 2.921 | 1 | 0.206 | 1.46 | 1.46 |
| Eu2–Cl7 | 2.768 | 1 | 0.257 | 1.36 | 1.41 |
| Eu2–Cl28 | 2.771 | 1 | 0.256 | 1.36 | 1.41 |
| Eu2–Cl26 | 2.780 | 1 | 0.247 | 1.39 | 1.39 |
| Eu1–Cl8 | 2.781 | 1 | 0.246 | 1.36 | 1.42 |
| Eu2–Cl27 | 2.784 | 1 | 0.245 | 1.36 | 1.42 |
| Eu2–Cl23 | 2.784 | 1 | 0.249 | 1.36 | 1.42 |
| Eu1–Cl9 | 2.786 | 1 | 0.244 | 1.39 | 1.39 |
| Eu1–Cl25 | 2.787 | 1 | 0.246 | 1.37 | 1.42 |
| Eu1–Cl10 | 2.788 | 1 | 0.245 | 1.39 | 1.39 |
| Eu1–Cl23 | 2.791 | 1 | 0.245 | 1.37 | 1.42 |
| Eu1–Cl5 | 2.807 | 1 | 0.236 | 1.38 | 1.43 |
| Eu2–Cl5 | 2.809 | 1 | 0.235 | 1.38 | 1.43 |
| Ca2–Cl22 | 2.638 | 1 | 0.231 | 1.21 | 1.42 |
| Ca2–Cl4 | 2.638 | 1 | 0.231 | 1.21 | 1.42 |
| Ca1–Cl30 | 2.657 | 1 | 0.218 | 1.22 | 1.43 |
| Ca1–Cl20 | 2.673 | 1 | 0.212 | 1.23 | 1.44 |
| Ca1–Cl2 | 2.678 | 1 | 0.209 | 1.23 | 1.45 |
| Ca2–Cl18 | 2.683 | 1 | 0.206 | 1.23 | 1.45 |
| Ca1–Cl35 | 2.687 | 1 | 0.207 | 1.24 | 1.45 |
| Ca2–Cl35 | 2.693 | 1 | 0.203 | 1.24 | 1.45 |
| Ca2–Cl27 | 2.717 | 1 | 0.195 | 1.25 | 1.47 |
| Ca1–Cl16 | 2.719 | 1 | 0.195 | 1.25 | 1.47 |
| Ca2–Cl8 | 2.724 | 1 | 0.192 | 1.25 | 1.47 |
| Ca1–Cl29 | 2.726 | 1 | 0.191 | 1.25 | 1.47 |
| Sr2–Cl6 | 2.812 | 1 | 0.206 | 1.35 | 1.46 |
| Sr1–Cl6 | 2.813 | 1 | 0.206 | 1.35 | 1.46 |
| Sr1–Cl24 | 2.814 | 1 | 0.205 | 1.35 | 1.46 |
| Sr2–Cl24 | 2.816 | 1 | 0.204 | 1.35 | 1.46 |
| Sr1–Cl14 | 2.830 | 1 | 0.194 | 1.36 | 1.47 |
| Sr2–Cl33 | 2.830 | 1 | 0.194 | 1.36 | 1.47 |
| Sr1–Cl15 | 2.833 | 1 | 0.192 | 1.36 | 1.47 |
| Sr2–Cl32 | 2.833 | 1 | 0.191 | 1.36 | 1.47 |
| Sr2–Cl31 | 2.845 | 1 | 0.191 | 1.37 | 1.48 |
| Sr1–Cl13 | 2.861 | 1 | 0.183 | 1.37 | 1.49 |
| Sr2–Cl25 | 2.871 | 1 | 0.182 | 1.38 | 1.49 |
| Sr1–Cl7 | 2.882 | 1 | 0.177 | 1.38 | 1.50 |
| Cs1–Cl1 | 3.509 | 1 | 0.070 | 1.79 | 1.72 |
| Cs4–Cl1 | 3.509 | 1 | 0.070 | 1.79 | 1.72 |
| Cs6–Cl6 | 3.516 | 1 | 0.069 | 1.79 | 1.72 |
| Cs5–Cl6 | 3.526 | 1 | 0.068 | 1.80 | 1.73 |
| Cs10–Cl28 | 3.528 | 1 | 0.067 | 1.80 | 1.73 |
| Cs7–Cl10 | 3.531 | 1 | 0.067 | 1.80 | 1.73 |
| Cs9–Cl24 | 3.541 | 1 | 0.066 | 1.81 | 1.74 |
| Cs8–Cl24 | 3.542 | 1 | 0.066 | 1.81 | 1.74 |
| Cs12–Cl7 | 3.551 | 1 | 0.065 | 1.81 | 1.74 |
| Cs7–Cl28 | 3.552 | 1 | 0.064 | 1.81 | 1.74 |
| Cs11–Cl25 | 3.559 | 1 | 0.064 | 1.82 | 1.74 |
| Cs2–Cl31 | 3.568 | 1 | 0.062 | 1.82 | 1.75 |
| Cs3–Cl31 | 3.572 | 1 | 0.062 | 1.82 | 1.75 |
| Cs2–Cl13 | 3.579 | 1 | 0.061 | 1.83 | 1.75 |
| Cs3–Cl13 | 3.591 | 1 | 0.060 | 1.83 | 1.76 |
| Cs10–Cl10 | 3.596 | 1 | 0.059 | 1.83 | 1.76 |
| Cs11–Cl7 | 3.596 | 1 | 0.059 | 1.83 | 1.76 |
| Cs1–Cl5 | 3.604 | 1 | 0.058 | 1.84 | 1.77 |
| Cs12–Cl21 | 3.604 | 1 | 0.059 | 1.84 | 1.77 |
| Cs11–Cl22 | 3.606 | 1 | 0.058 | 1.84 | 1.77 |
| Cs12–Cl4 | 3.608 | 1 | 0.058 | 1.84 | 1.77 |
| Cs11–Cl3 | 3.609 | 1 | 0.058 | 1.84 | 1.77 |
| Cs12–Cl25 | 3.612 | 1 | 0.058 | 1.84 | 1.77 |
| Cs1–Cl22 | 3.616 | 1 | 0.057 | 1.84 | 1.77 |
| Cs4–Cl5 | 3.619 | 1 | 0.057 | 1.85 | 1.77 |
| Cs4–Cl4 | 3.625 | 1 | 0.056 | 1.85 | 1.78 |
| Cs7–Cl2 | 3.627 | 1 | 0.056 | 1.85 | 1.78 |
| Cs10–Cl20 | 3.634 | 1 | 0.055 | 1.85 | 1.78 |
| Cs5–Cl21 | 3.642 | 1 | 0.054 | 1.86 | 1.78 |
| Cs8–Cl19 | 3.648 | 1 | 0.054 | 1.86 | 1.79 |
| Cs6–Cl23 | 3.649 | 1 | 0.053 | 1.86 | 1.79 |
| Cs10–Cl11 | 3.649 | 1 | 0.054 | 1.86 | 1.79 |
| Cs5–Cl23 | 3.650 | 1 | 0.053 | 1.86 | 1.79 |
| Cs6–Cl3 | 3.652 | 1 | 0.053 | 1.86 | 1.79 |
| Cs6–Cl36 | 3.654 | 1 | 0.053 | 1.86 | 1.79 |
| Cs12–Cl33 | 3.657 | 1 | 0.053 | 1.87 | 1.79 |
| Cs2–Cl21 | 3.663 | 1 | 0.052 | 1.87 | 1.79 |
| Cs4–Cl2 | 3.663 | 1 | 0.052 | 1.87 | 1.79 |
| Cs1–Cl16 | 3.667 | 1 | 0.052 | 1.87 | 1.80 |
| Cs3–Cl12 | 3.667 | 1 | 0.052 | 1.87 | 1.80 |
| Cs6–Cl18 | 3.667 | 1 | 0.052 | 1.87 | 1.80 |
| Cs11–Cl14 | 3.667 | 1 | 0.052 | 1.87 | 1.80 |
| Cs5–Cl18 | 3.668 | 1 | 0.052 | 1.87 | 1.80 |
| Cs9–Cl20 | 3.671 | 1 | 0.052 | 1.87 | 1.80 |
| Cs1–Cl20 | 3.672 | 1 | 0.051 | 1.87 | 1.80 |
| Cs3–Cl3 | 3.675 | 1 | 0.051 | 1.87 | 1.80 |
| Cs4–Cl11 | 3.675 | 1 | 0.051 | 1.87 | 1.80 |
| Cs2–Cl30 | 3.676 | 1 | 0.051 | 1.87 | 1.80 |
| Cs3–Cl2 | 3.679 | 1 | 0.051 | 1.88 | 1.80 |
| Cs9–Cl12 | 3.679 | 1 | 0.050 | 1.88 | 1.80 |
| Cs9–Cl19 | 3.679 | 1 | 0.051 | 1.88 | 1.80 |
| Cs2–Cl20 | 3.681 | 1 | 0.051 | 1.88 | 1.80 |
| Cs7–Cl16 | 3.682 | 1 | 0.051 | 1.88 | 1.80 |
| Cs5–Cl36 | 3.684 | 1 | 0.050 | 1.88 | 1.81 |
| Cs8–Cl2 | 3.685 | 1 | 0.051 | 1.88 | 1.81 |
| Cs11–Cl18 | 3.687 | 1 | 0.050 | 1.88 | 1.81 |
| Cs12–Cl18 | 3.688 | 1 | 0.050 | 1.88 | 1.81 |
| Cs8–Cl30 | 3.692 | 1 | 0.050 | 1.88 | 1.81 |
| Cs12–Cl36 | 3.692 | 1 | 0.050 | 1.88 | 1.81 |
| Cs11–Cl36 | 3.693 | 1 | 0.050 | 1.88 | 1.81 |
| Cs7–Cl34 | 3.696 | 1 | 0.049 | 1.88 | 1.81 |
| Cs8–Cl3 | 3.696 | 1 | 0.049 | 1.88 | 1.81 |
| Cs2–Cl12 | 3.700 | 1 | 0.049 | 1.89 | 1.81 |
| Cs12–Cl15 | 3.704 | 1 | 0.049 | 1.89 | 1.81 |
| Cs11–Cl32 | 3.706 | 1 | 0.049 | 1.89 | 1.82 |
| Cs4–Cl29 | 3.707 | 1 | 0.048 | 1.89 | 1.82 |
| Cs4–Cl17 | 3.709 | 1 | 0.048 | 1.89 | 1.82 |
| Cs9–Cl21 | 3.709 | 1 | 0.048 | 1.89 | 1.82 |
| Cs6–Cl27 | 3.710 | 1 | 0.048 | 1.89 | 1.82 |
| Cs3–Cl30 | 3.711 | 1 | 0.048 | 1.89 | 1.82 |
| Cs1–Cl34 | 3.723 | 1 | 0.047 | 1.90 | 1.82 |
| Cs1–Cl35 | 3.723 | 1 | 0.047 | 1.90 | 1.82 |
| Cs8–Cl12 | 3.726 | 1 | 0.046 | 1.90 | 1.83 |
| Cs10–Cl9 | 3.726 | 1 | 0.047 | 1.90 | 1.83 |
| Cs7–Cl8 | 3.730 | 1 | 0.046 | 1.90 | 1.83 |
| Cs10–Cl17 | 3.731 | 1 | 0.046 | 1.90 | 1.83 |
| Cs5–Cl32 | 3.733 | 1 | 0.046 | 1.90 | 1.83 |
| Cs10–Cl29 | 3.733 | 1 | 0.046 | 1.90 | 1.83 |
| Cs9–Cl30 | 3.735 | 1 | 0.046 | 1.90 | 1.83 |
| Cs6–Cl33 | 3.742 | 1 | 0.045 | 1.91 | 1.83 |
| Cs3–Cl11 | 3.751 | 1 | 0.044 | 1.91 | 1.84 |
| Cs5–Cl26 | 3.751 | 1 | 0.044 | 1.91 | 1.84 |
| Cs1–Cl17 | 3.754 | 1 | 0.044 | 1.91 | 1.84 |
| Cs5–Cl8 | 3.756 | 1 | 0.044 | 1.92 | 1.84 |
| Cs5–Cl14 | 3.757 | 1 | 0.044 | 1.92 | 1.84 |
| Cs6–Cl15 | 3.758 | 1 | 0.044 | 1.92 | 1.84 |
| Cs7–Cl17 | 3.758 | 1 | 0.044 | 1.92 | 1.84 |
| Cs2–Cl34 | 3.774 | 1 | 0.043 | 1.92 | 1.85 |
| Cs4–Cl35 | 3.780 | 1 | 0.042 | 1.93 | 1.85 |
| Cs2–Cl16 | 3.783 | 1 | 0.042 | 1.93 | 1.85 |
| Cs3–Cl29 | 3.783 | 1 | 0.042 | 1.93 | 1.85 |
| Cs7–Cl35 | 3.785 | 1 | 0.042 | 1.93 | 1.85 |
| Cs3–Cl15 | 3.787 | 1 | 0.041 | 1.93 | 1.86 |
| Cs9–Cl11 | 3.790 | 1 | 0.041 | 1.93 | 1.86 |
| Cs8–Cl34 | 3.795 | 1 | 0.041 | 1.94 | 1.86 |
| Cs9–Cl15 | 3.795 | 1 | 0.041 | 1.94 | 1.86 |
| Cs10–Cl27 | 3.806 | 1 | 0.040 | 1.94 | 1.86 |
| Cs10–Cl35 | 3.806 | 1 | 0.040 | 1.94 | 1.86 |
| Cs8–Cl16 | 3.811 | 1 | 0.040 | 1.94 | 1.87 |
| Cs2–Cl32 | 3.812 | 1 | 0.039 | 1.94 | 1.87 |
| Cs8–Cl14 | 3.812 | 1 | 0.040 | 1.94 | 1.87 |
| Cs7–Cl26 | 3.818 | 1 | 0.039 | 1.95 | 1.87 |
| Cs2–Cl14 | 3.842 | 1 | 0.037 | 1.96 | 1.88 |
| Cs9–Cl29 | 3.849 | 1 | 0.037 | 1.96 | 1.89 |
| Cs8–Cl32 | 3.864 | 1 | 0.036 | 1.97 | 1.89 |
| Cs9–Cl33 | 3.870 | 1 | 0.035 | 1.97 | 1.90 |
| Cs6–Cl9 | 3.874 | 1 | 0.035 | 1.98 | 1.90 |
| Cs3–Cl33 | 3.877 | 1 | 0.035 | 1.98 | 1.90 |
| Cs4–Cl9 | 3.911 | 1 | 0.033 | 1.99 | 1.92 |
| Cs5–Cl4 | 4.000 | 1 | 0.028 | 2.04 | 1.96 |
| Cs6–Cl22 | 4.020 | 1 | 0.027 | 2.05 | 1.97 |
| Cs1–Cl8 | 4.044 | 1 | 0.026 | 2.02 | 2.02 |
| Cs1–Cl26 | 4.102 | 1 | 0.023 | 2.05 | 2.05 |
| Cs11–Cl26 | 4.103 | 1 | 0.023 | 2.05 | 2.05 |
| Cs4–Cl27 | 4.140 | 1 | 0.022 | 2.07 | 2.07 |
| Cs12–Cl27 | 4.151 | 1 | 0.021 | 2.08 | 2.08 |
| Cs7–Cl4 | 4.176 | 1 | 0.020 | 2.09 | 2.09 |
| Cs12–Cl9 | 4.194 | 1 | 0.019 | 2.10 | 2.10 |
| Cs7–Cl19 | 4.200 | 1 | 0.019 | 2.10 | 2.10 |
| Cs11–Cl8 | 4.206 | 1 | 0.019 | 2.10 | 2.10 |
| Cs10–Cl19 | 4.207 | 1 | 0.019 | 2.10 | 2.10 |
| Cs10–Cl22 | 4.220 | 1 | 0.019 | 2.11 | 2.11 |
| Cs3–Hg1 | 4.451 | 1 | 0.021 | 2.18 | 2.27 |
| Cs12–Hg2 | 4.457 | 1 | 0.020 | 2.18 | 2.27 |
| Cs9–Hg1 | 4.468 | 1 | 0.021 | 2.19 | 2.28 |
| Cs11–Hg2 | 4.479 | 1 | 0.020 | 2.19 | 2.28 |
| Cs11–Hg4 | 4.481 | 1 | 0.021 | 2.20 | 2.29 |
| Cs5–Hg2 | 4.492 | 1 | 0.020 | 2.20 | 2.29 |
| Cs10–Hg1 | 4.492 | 1 | 0.021 | 2.20 | 2.29 |
| Cs4–Hg1 | 4.511 | 1 | 0.020 | 2.17 | 2.35 |
| Cs6–Hg2 | 4.524 | 1 | 0.019 | 2.22 | 2.31 |
| Cs8–Hg4 | 4.545 | 1 | 0.019 | 2.18 | 2.36 |
| Cs9–Hg2 | 4.571 | 1 | 0.018 | 2.19 | 2.38 |
| Cs1–Ca1 | 4.483 | 1 | 0.020 | 2.24 | 2.24 |
| Cs7–Ca1 | 4.483 | 1 | 0.019 | 2.24 | 2.24 |
| Cs2–Ca1 | 4.531 | 1 | 0.020 | 2.27 | 2.27 |
| Cs8–Ca1 | 4.547 | 1 | 0.019 | 2.27 | 2.27 |

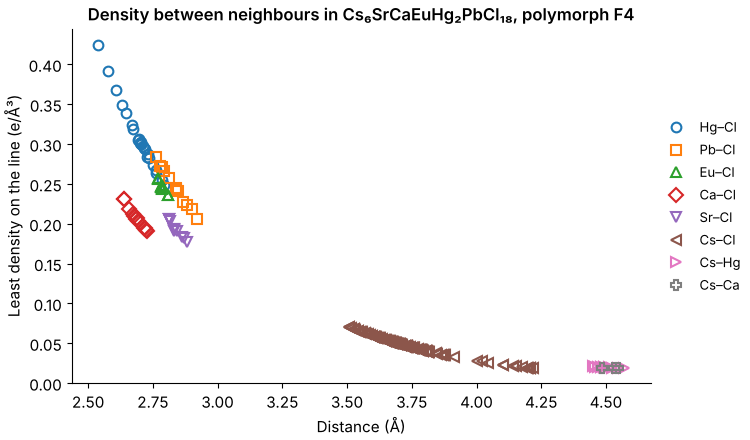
Ordering F4-316 (P1). The least electron density on the straight line between each pair of neighbours, against their distance.

This is the density in e/Å³ along the densest contact of each pair of elements, against the share of the way from the first atom to the second.

| Share | Hg–Cl, 2.54 Å | Pb–Cl, 2.76 Å | Eu–Cl, 2.77 Å | Ca–Cl, 2.64 Å | Sr–Cl, 2.81 Å | Cs–Cl, 3.51 Å | Cs–Hg, 4.45 Å | Cs–Ca, 4.48 Å |
| --- | --- | --- | --- | --- | --- | --- | --- | --- |
| 0.15 | 29.4 | 23.6 | 23 | 6.19 | 9.57 | 8.62 | 2.9 | 2.82 |
| 0.20 | 12.8 | 10.1 | 6.65 | 4.26 | 3.7 | 2.41 | 1.17 | 1.14 |
| 0.25 | 6 | 4.15 | 3.23 | 2.38 | 2.19 | 1.22 | 0.54 | 0.524 |
| 0.30 | 2.76 | 1.78 | 1.72 | 1.17 | 1.21 | 0.671 | 0.227 | 0.219 |
| 0.35 | 1.34 | 0.856 | 0.89 | 0.572 | 0.629 | 0.348 | 0.0921 | 0.0884 |
| 0.40 | 0.738 | 0.478 | 0.474 | 0.313 | 0.339 | 0.177 | 0.0403 | 0.0391 |
| 0.45 | 0.491 | 0.324 | 0.296 | 0.234 | 0.223 | 0.0969 | 0.0235 | 0.023 |
| 0.50 | 0.424 | 0.283 | 0.257 | 0.254 | 0.211 | 0.0707 | 0.0211 | 0.0196 |
| 0.55 | 0.47 | 0.323 | 0.31 | 0.345 | 0.272 | 0.0816 | 0.0267 | 0.021 |
| 0.60 | 0.612 | 0.442 | 0.446 | 0.515 | 0.407 | 0.131 | 0.0413 | 0.0246 |
| 0.65 | 0.859 | 0.662 | 0.685 | 0.786 | 0.641 | 0.241 | 0.0751 | 0.0317 |
| 0.70 | 1.22 | 1.01 | 1.05 | 1.18 | 1 | 0.462 | 0.162 | 0.0556 |
| 0.75 | 1.65 | 1.48 | 1.54 | 1.66 | 1.5 | 0.865 | 0.417 | 0.161 |
| 0.80 | 2.12 | 1.95 | 2.03 | 2.13 | 2 | 1.49 | 1.3 | 0.608 |
| 0.85 | 4.91 | 3.5 | 3.53 | 4.21 | 3.34 | 2.15 | 4.87 | 2.19 |

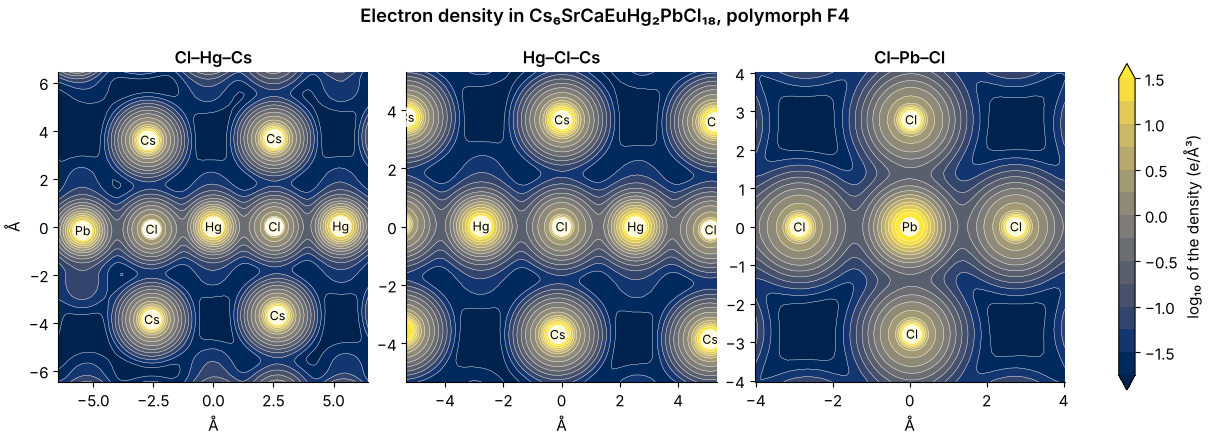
Ordering F4-316 (P1). The density of all electrons in planes through Cl–Hg–Cs, Hg–Cl–Cs and Cl–Pb–Cl, with contours a quarter of a decade apart. Atoms within 0.35 Å of a plane are labelled.

The electron localisation function, ELF, is near 1 where electrons pair, 0.5 in a uniform gas, and near 0 between closed shells. It was found from the smooth valence orbitals, as the mean of the two spins', on a grid of 64×80×108 points, so it is only qualitative near a nucleus, and means nothing inside the cores. These are its values along the same lines.

| Share | Hg–Cl | Pb–Cl | Eu–Cl | Ca–Cl | Sr–Cl | Cs–Cl | Cs–Hg | Cs–Ca |
| --- | --- | --- | --- | --- | --- | --- | --- | --- |
| 0.25 | 0.56 | 0.20 | 0.78 | 0.86 | 0.89 | 0.91 | 0.87 | 0.87 |
| 0.30 | 0.48 | 0.34 | 0.73 | 0.78 | 0.84 | 0.88 | 0.76 | 0.74 |
| 0.35 | 0.37 | 0.41 | 0.59 | 0.46 | 0.66 | 0.80 | 0.39 | 0.36 |
| 0.40 | 0.25 | 0.32 | 0.33 | 0.13 | 0.28 | 0.51 | 0.06 | 0.05 |
| 0.45 | 0.18 | 0.20 | 0.12 | 0.08 | 0.10 | 0.12 | 0.01 | 0.01 |
| 0.50 | 0.23 | 0.20 | 0.13 | 0.23 | 0.12 | 0.04 | 0.01 | 0.01 |
| 0.55 | 0.41 | 0.37 | 0.35 | 0.53 | 0.40 | 0.09 | 0.02 | 0.01 |
| 0.60 | 0.65 | 0.61 | 0.67 | 0.79 | 0.71 | 0.41 | 0.04 | 0.01 |
| 0.65 | 0.79 | 0.78 | 0.83 | 0.86 | 0.84 | 0.74 | 0.09 | 0.01 |
| 0.70 | 0.82 | 0.84 | 0.87 | 0.87 | 0.87 | 0.85 | 0.18 | 0.02 |
| 0.75 | 0.81 | 0.84 | 0.87 | 0.86 | 0.87 | 0.89 | 0.28 | 0.17 |

| Pair | Mean ELF where the density is least |
| --- | --- |
| Hg–Cl | 0.18 |
| Pb–Cl | 0.18 |
| Eu–Cl | 0.11 |
| Ca–Cl | 0.08 |
| Sr–Cl | 0.08 |
| Cs–Cl | 0.03 |
| Cs–Hg | 0.01 |
| Cs–Ca | 0.01 |

Its maxima above 0.6 that lie over 0.45 Å from every nucleus mark bonding pairs, lone pairs, or the closed outer shell of an anion or a cation. One this close to a heavy atom can lie inside its core. In a void with almost no density the function is unreliable. Those over 0.5 Å beyond the nearest atom's covalent radius aren't listed. This is the highest beside each site.

| Nearest site | ELF | Fractional position | Distance (Å) | Next nearest | Its distance (Å) |
| --- | --- | --- | --- | --- | --- |
| Cs11 | 0.91 | 0.484 0.975 0.056 | 0.89 | Cl14 | 3.23 |
| Cs12 | 0.91 | 0.719 0.525 0.056 | 0.90 | Cl33 | 3.14 |
| Cs3 | 0.91 | 0.047 0.525 0.380 | 0.90 | Cl31 | 3.22 |
| Cs6 | 0.91 | 0.312 0.512 0.009 | 0.88 | Cl15 | 3.20 |
| Cs5 | 0.91 | 0.078 0.975 0.000 | 0.90 | Cl6 | 3.19 |
| Cs2 | 0.91 | 0.828 0.975 0.380 | 0.91 | Cl13 | 3.18 |
| Cs7 | 0.91 | 0.156 0.962 0.694 | 0.89 | Cl10 | 3.03 |
| Cs9 | 0.91 | 0.500 0.525 0.333 | 0.89 | Cl24 | 3.22 |
| Cs1 | 0.91 | 0.750 0.975 0.667 | 0.88 | Cl5 | 3.25 |
| Cs8 | 0.91 | 0.281 0.975 0.324 | 0.90 | Cl24 | 3.13 |
| Cs4 | 0.91 | 0.984 0.525 0.657 | 0.88 | Cl11 | 3.18 |
| Cs10 | 0.91 | 0.391 0.538 0.694 | 0.87 | Cl28 | 3.05 |
| Cl1 | 0.90 | 0.875 0.700 0.574 | 0.79 | Cs4 | 2.75 |
| Cl12 | 0.90 | 0.531 0.200 0.333 | 0.77 | Hg1 | 2.73 |
| Cl3 | 0.90 | 0.250 0.300 0.204 | 0.78 | Hg4 | 2.80 |
| Cl19 | 0.90 | 0.422 0.712 0.426 | 0.78 | Hg3 | 2.85 |
| Cl21 | 0.90 | 0.812 0.188 0.194 | 0.79 | Hg4 | 2.78 |
| Cl13 | 0.89 | 0.094 0.712 0.343 | 0.79 | Hg3 | 2.88 |
| Cl17 | 0.89 | 0.375 0.200 0.657 | 0.80 | Hg1 | 2.78 |
| Cl11 | 0.89 | 0.188 0.500 0.537 | 0.77 | Hg1 | 2.83 |
| Cl36 | 0.89 | 0.047 0.300 0.000 | 0.79 | Hg4 | 2.87 |
| Cl10 | 0.89 | 0.172 0.762 0.657 | 0.82 | Hg3 | 2.97 |
| Cl34 | 0.89 | 0.438 0.000 0.537 | 0.81 | Pb2 | 2.88 |
| Cl31 | 0.89 | 0.859 0.700 0.333 | 0.79 | Cs3 | 2.81 |
| Sr1 | 0.89 | 0.219 0.775 0.194 | 0.70 | Cl13 | 2.39 |
| Sr2 | 0.89 | 0.844 0.712 0.130 | 0.70 | Cl25 | 2.45 |
| Cl32 | 0.89 | 0.625 0.000 0.213 | 0.79 | Hg2 | 2.87 |
| Cl15 | 0.89 | 0.391 0.500 0.130 | 0.79 | Sr1 | 2.88 |
| Cl14 | 0.89 | 0.141 0.000 0.130 | 0.77 | Hg4 | 2.88 |
| Cl28 | 0.89 | 0.438 0.712 0.657 | 0.81 | Cs10 | 2.82 |
| Cl33 | 0.89 | 0.984 0.500 0.130 | 0.78 | Sr2 | 2.87 |
| Cl22 | 0.89 | 0.500 0.150 0.852 | 0.79 | Ca2 | 2.92 |
| Cl30 | 0.89 | 0.984 0.300 0.333 | 0.78 | Hg4 | 2.76 |
| Cl20 | 0.89 | 0.625 0.212 0.537 | 0.77 | Ca1 | 2.78 |
| Cl4 | 0.89 | 0.906 0.338 0.861 | 0.77 | Pb1 | 2.86 |
| Cl2 | 0.89 | 0.094 0.262 0.546 | 0.78 | Ca1 | 2.77 |
| Cl23 | 0.89 | 0.188 0.700 0.917 | 0.79 | Cs6 | 2.88 |
| Cl18 | 0.89 | 0.594 0.200 0.000 | 0.81 | Hg2 | 2.84 |

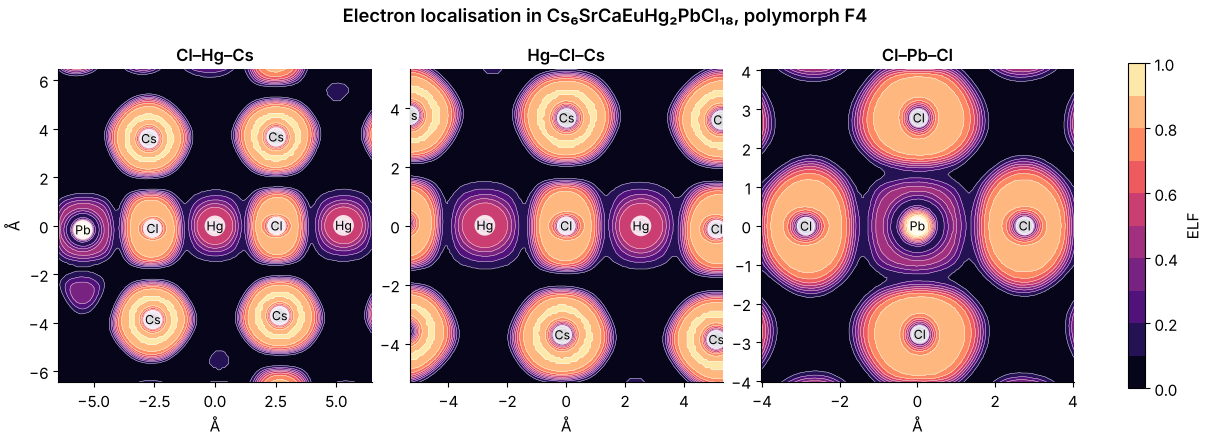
Ordering F4-316 (P1). The electron localisation function of the valence electrons in planes through Cl–Hg–Cs, Hg–Cl–Cs and Cl–Pb–Cl. Atoms within 0.35 Å of a plane are labelled, and values inside their cores mean nothing. Any specks or ragged edges where the density is low are numerical noise.

VASP averages an electron's electrostatic energy in the smooth density over a small sphere round each nucleus. Between atoms of one element, a lower energy tends to bind the core electrons more tightly. It isn't a core level, which also feels exchange and correlation, and the true shape of the atom's own shells inside its sphere. So calculated core levels can split by more or less. These are VASP's values in eV, with the atoms in order of atomic number.

```
 average (electrostatic) potential at core
       1-151.1491       2-151.2060       3-151.5543       4-151.1711       5-150.8267
       6-150.8523       7-150.8502       8-150.9207       9-151.0146      10-150.8862
      11-151.0942      12-151.6078      13-151.0313      14-151.2467      15-151.2853
      16-150.9247      17-151.4557      18-151.2200      19-151.1393      20-151.2016
      21-151.5629      22-151.1908      23-150.6990      24-150.8960      25-150.8185
      26-151.0312      27-150.9428      28-150.8426      29-151.0378      30-151.2731
      31-150.9926      32-151.2889      33-151.2191      34-151.1311      35-151.0412
      36-151.4375      37-101.2948      38-101.1966      39 -62.9347      40 -62.8960
      41 -75.6297      42 -75.6758      43 -75.6772      44 -75.6179      45 -75.6838
      46 -75.7003      47 -75.5792      48 -75.7225      49 -75.7429      50 -75.5950
      51 -75.7266      52 -75.7311      53 -92.6368      54 -92.8527      55 -98.5224
      56 -98.5973      57 -98.2847      58 -98.5614      59 -59.2473      60 -59.2260
```

| Site | Energy at the core (eV) | Below the element's mean (eV) | Madelung potential of the Bader charges (V) | Of the nominal charges (V) |
| --- | --- | --- | --- | --- |
| Cs1 | -75.630 | -0.04 | -6.22 | -7.63 |
| Cs2 | -75.676 | 0.00 | -6.22 | -6.84 |
| Cs3 | -75.677 | 0.00 | -6.22 | -6.83 |
| Cs4 | -75.618 | -0.06 | -6.23 | -7.63 |
| Cs5 | -75.684 | +0.01 | -6.15 | -7.37 |
| Cs6 | -75.700 | +0.03 | -6.12 | -7.32 |
| Cs7 | -75.579 | -0.09 | -6.26 | -7.67 |
| Cs8 | -75.722 | +0.05 | -6.16 | -6.72 |
| Cs9 | -75.743 | +0.07 | -6.11 | -6.65 |
| Cs10 | -75.595 | -0.08 | -6.23 | -7.60 |
| Cs11 | -75.727 | +0.05 | -6.06 | -7.23 |
| Cs12 | -75.731 | +0.06 | -6.05 | -7.21 |
| Sr1 | -62.935 | +0.02 | -12.13 | -15.50 |
| Sr2 | -62.896 | -0.02 | -12.19 | -15.57 |
| Ca1 | -101.295 | +0.05 | -12.50 | -16.10 |
| Ca2 | -101.197 | -0.05 | -12.85 | -16.87 |
| Eu1 | -92.637 | -0.11 | -13.00 | -16.96 |
| Eu2 | -92.853 | +0.11 | -13.13 | -17.01 |
| Hg1 | -98.522 | +0.03 | -9.19 | -16.16 |
| Hg2 | -98.597 | +0.11 | -8.46 | -15.34 |
| Hg3 | -98.285 | -0.21 | -9.93 | -17.02 |
| Hg4 | -98.561 | +0.07 | -8.77 | -15.59 |
| Pb1 | -59.247 | +0.01 | -10.51 | -15.66 |
| Pb2 | -59.226 | -0.01 | -10.72 | -15.60 |
| Cl1 | -151.149 | +0.04 | +4.71 | +8.00 |
| Cl2 | -151.206 | +0.09 | +6.26 | +9.25 |
| Cl3 | -151.554 | +0.44 | +4.80 | +9.76 |
| Cl4 | -151.171 | +0.06 | +6.89 | +8.57 |
| Cl5 | -150.827 | -0.29 | +6.73 | +7.25 |
| Cl6 | -150.852 | -0.26 | +7.04 | +8.09 |
| Cl7 | -150.850 | -0.26 | +6.87 | +7.63 |
| Cl8 | -150.921 | -0.19 | +7.01 | +7.79 |
| Cl9 | -151.015 | -0.10 | +6.46 | +7.76 |
| Cl10 | -150.886 | -0.23 | +5.31 | +7.46 |
| Cl11 | -151.094 | -0.02 | +4.64 | +8.74 |
| Cl12 | -151.608 | +0.50 | +4.72 | +9.91 |
| Cl13 | -151.031 | -0.08 | +5.41 | +8.44 |
| Cl14 | -151.247 | +0.13 | +6.02 | +9.02 |
| Cl15 | -151.285 | +0.17 | +6.02 | +9.11 |
| Cl16 | -150.925 | -0.19 | +5.96 | +8.50 |
| Cl17 | -151.456 | +0.34 | +5.34 | +8.86 |
| Cl18 | -151.220 | +0.11 | +6.26 | +9.08 |
| Cl19 | -151.139 | +0.03 | +4.78 | +8.29 |
| Cl20 | -151.202 | +0.09 | +6.29 | +9.27 |
| Cl21 | -151.563 | +0.45 | +4.81 | +9.78 |
| Cl22 | -151.191 | +0.08 | +6.90 | +8.60 |
| Cl23 | -150.699 | -0.41 | +6.51 | +6.99 |
| Cl24 | -150.896 | -0.22 | +7.17 | +8.52 |
| Cl25 | -150.819 | -0.29 | +6.81 | +7.59 |
| Cl26 | -151.031 | -0.08 | +6.46 | +7.72 |
| Cl27 | -150.943 | -0.17 | +7.07 | +7.83 |
| Cl28 | -150.843 | -0.27 | +6.23 | +7.43 |
| Cl29 | -151.038 | -0.07 | +6.69 | +8.55 |
| Cl30 | -151.273 | +0.16 | +6.24 | +9.60 |
| Cl31 | -150.993 | -0.12 | +6.32 | +8.34 |
| Cl32 | -151.289 | +0.18 | +5.96 | +9.07 |
| Cl33 | -151.219 | +0.11 | +5.99 | +8.97 |
| Cl34 | -151.131 | +0.02 | +5.40 | +8.59 |
| Cl35 | -151.041 | -0.07 | +7.40 | +8.59 |
| Cl36 | -151.438 | +0.33 | +5.65 | +9.07 |

The Madelung potentials are Ewald sums over point charges at the other nuclei. A higher one binds electrons more tightly, but it leaves out the atom's own charge and the shapes of its neighbours, so it need not follow small shifts. Their energy, E = ½ Σ qV, is -3.44 eV per atom with the Bader charges and -6.50 with the nominal ones.

### Means over the orderings

The weights are scaled to add to one: 0.572, 0.416 and 0.012. The spread is the weighted standard deviation.

| Element | Bader charge (e) | Spread between orderings (e) | Volume (Å³) |
| --- | --- | --- | --- |
| Cs | +0.883 | 0.003 | 39.95 |
| Sr | +1.606 | 0.001 | 18.18 |
| Ca | +1.580 | 0.001 | 12.84 |
| Eu | +1.679 | 0.004 | 18.83 |
| Hg | +0.900 | 0.003 | 20.24 |
| Pb | +1.322 | 0.004 | 23.26 |
| Cl | -0.738 | 0.000 | 34.16 |

| Pair | Distance (Å) | Least density (e/Å³) | Orderings that have it |
| --- | --- | --- | --- |
| Hg–Cl | 2.699 | 0.307 | F4-1 (C2), F4-49 (P1) and F4-316 (P1) |
| Eu–Cl | 2.769 | 0.256 | F4-1 (C2), F4-49 (P1) and F4-316 (P1) |
| Pb–Cl | 2.830 | 0.249 | F4-1 (C2), F4-49 (P1) and F4-316 (P1) |
| Ca–Cl | 2.695 | 0.204 | F4-1 (C2), F4-49 (P1) and F4-316 (P1) |
| Sr–Cl | 2.830 | 0.196 | F4-1 (C2), F4-49 (P1) and F4-316 (P1) |
| Cs–Cl | 3.751 | 0.046 | F4-1 (C2), F4-49 (P1) and F4-316 (P1) |
| Cs–Hg | 4.514 | 0.020 | F4-1 (C2), F4-49 (P1) and F4-316 (P1) |
| Cs–Ca | 4.511 | 0.019 | F4-316 (P1) |

## Thermal expansion and heat capacity of polymorph F4

The phonons here are calculated in the learned interatomic potential that was used for the structure search.

A harmonic crystal doesn't expand. A real one does because its frequencies change with strain, so that straining it can lower the phonons' free energy at the cost of some elastic energy. Two routes are taken. The first expands to first order about the static structure, which gives every direction. The second finds the least of the free energy over several volumes, which also gives the bulk modulus against temperature, but it keeps the static shape of the cell at each volume. Neither includes the change of frequency that the phonons' own amplitudes bring.

Polymorph F4 is an ensemble of orderings, and the values are those of ordering F4-1 (C2, 60 atoms) alone. It stands for 57% of the weight at 300 K, which is its own and that of any other orderings that weren't calculated and are assigned to it. It is periodic, so disorder among the sites isn't included.

### Ordering F4-1

The ordering (C2, 60 atoms) was taken from DFT and relaxed again in the learned potential, since phonons need a structure at rest in the forces that are used. Its volume went from 31.993 to 31.832 Å³ per atom, a change of −0.5%, and the furthest that an atom moved within the cell was 0.264 Å. The conventional cell is then a = 10.740, b = 32.367 and c = 12.229 Å, with α = 90.0°, β = 116.0° and γ = 90.0°.

The force constants come from moving each of the 60 atoms of the primitive cell by ±0.02 Å along three axes, in a supercell of 1260 atoms whose shortest repeat is 37.8 Å. On a mesh of 8×8×4 wave vectors, which avoids Γ, the frequencies reach 9.66 THz and average 3.19 THz. The lowest is 0.13 THz, so none is imaginary.

The mesh's modes are spread as follows, per atom of the crystal. Each mode is divided among the elements by their shares of its kinetic energy.

| Frequency (THz) | All | Cl | Ca | Sr | Cs | Eu | Hg | Pb |
| --- | --- | --- | --- | --- | --- | --- | --- | --- |
| 0.00 to 0.32 | 0.0042 | 0.0017 | 0.0000 | 0.0001 | 0.0013 | 0.0002 | 0.0006 | 0.0003 |
| 0.32 to 0.64 | 0.0319 | 0.0113 | 0.0003 | 0.0006 | 0.0123 | 0.0010 | 0.0042 | 0.0022 |
| 0.64 to 0.97 | 0.1884 | 0.0578 | 0.0006 | 0.0024 | 0.0976 | 0.0049 | 0.0139 | 0.0112 |
| 0.97 to 1.29 | 0.3794 | 0.0760 | 0.0008 | 0.0048 | 0.2349 | 0.0098 | 0.0350 | 0.0181 |
| 1.29 to 1.61 | 0.2477 | 0.0779 | 0.0008 | 0.0054 | 0.1163 | 0.0076 | 0.0303 | 0.0094 |
| 1.61 to 1.93 | 0.2480 | 0.1394 | 0.0019 | 0.0038 | 0.0601 | 0.0082 | 0.0272 | 0.0075 |
| 1.93 to 2.25 | 0.2366 | 0.1478 | 0.0011 | 0.0041 | 0.0335 | 0.0120 | 0.0261 | 0.0121 |
| 2.25 to 2.58 | 0.2298 | 0.1519 | 0.0009 | 0.0068 | 0.0200 | 0.0115 | 0.0277 | 0.0110 |
| 2.58 to 2.90 | 0.2240 | 0.1841 | 0.0007 | 0.0022 | 0.0120 | 0.0081 | 0.0116 | 0.0054 |
| 2.90 to 3.22 | 0.1672 | 0.1392 | 0.0022 | 0.0048 | 0.0051 | 0.0063 | 0.0022 | 0.0074 |
| 3.22 to 3.54 | 0.1746 | 0.1486 | 0.0030 | 0.0095 | 0.0034 | 0.0038 | 0.0031 | 0.0033 |
| 3.54 to 3.87 | 0.0786 | 0.0610 | 0.0013 | 0.0078 | 0.0014 | 0.0019 | 0.0025 | 0.0027 |
| 3.87 to 4.19 | 0.0671 | 0.0464 | 0.0022 | 0.0087 | 0.0006 | 0.0041 | 0.0021 | 0.0031 |
| 4.19 to 4.51 | 0.0461 | 0.0301 | 0.0022 | 0.0060 | 0.0003 | 0.0058 | 0.0006 | 0.0012 |
| 4.51 to 4.83 | 0.0513 | 0.0320 | 0.0077 | 0.0072 | 0.0003 | 0.0019 | 0.0010 | 0.0012 |
| 4.83 to 5.15 | 0.0444 | 0.0277 | 0.0102 | 0.0032 | 0.0002 | 0.0016 | 0.0010 | 0.0004 |
| 5.15 to 5.48 | 0.0487 | 0.0276 | 0.0103 | 0.0059 | 0.0002 | 0.0035 | 0.0006 | 0.0006 |
| 5.48 to 5.80 | 0.0357 | 0.0309 | 0.0005 | 0.0020 | 0.0001 | 0.0013 | 0.0002 | 0.0008 |
| 5.80 to 6.12 | 0.0352 | 0.0300 | 0.0027 | 0.0007 | 0.0001 | 0.0005 | 0.0004 | 0.0008 |
| 6.12 to 6.44 | 0.0352 | 0.0316 | 0.0018 | 0.0005 | 0.0000 | 0.0002 | 0.0006 | 0.0005 |
| 6.44 to 6.76 | 0.0448 | 0.0394 | 0.0022 | 0.0012 | 0.0000 | 0.0011 | 0.0008 | 0.0001 |
| 6.76 to 7.09 | 0.0746 | 0.0628 | 0.0048 | 0.0038 | 0.0000 | 0.0024 | 0.0007 | 0.0001 |
| 7.09 to 7.41 | 0.0637 | 0.0490 | 0.0097 | 0.0033 | 0.0001 | 0.0009 | 0.0004 | 0.0002 |
| 7.41 to 7.73 | 0.0493 | 0.0438 | 0.0021 | 0.0020 | 0.0001 | 0.0007 | 0.0003 | 0.0003 |
| 7.73 to 8.05 | 0.0379 | 0.0333 | 0.0008 | 0.0024 | 0.0001 | 0.0004 | 0.0008 | 0.0001 |
| 8.05 to 8.38 | 0.0250 | 0.0222 | 0.0016 | 0.0003 | 0.0000 | 0.0001 | 0.0007 | 0.0001 |
| 8.38 to 8.70 | 0.0639 | 0.0477 | 0.0144 | 0.0003 | 0.0001 | 0.0001 | 0.0012 | 0.0001 |
| 8.70 to 9.02 | 0.0418 | 0.0281 | 0.0130 | 0.0001 | 0.0001 | 0.0001 | 0.0003 | 0.0000 |
| 9.02 to 9.34 | 0.0083 | 0.0073 | 0.0003 | 0.0000 | 0.0000 | 0.0000 | 0.0007 | 0.0000 |
| 9.34 to 9.66 | 0.0167 | 0.0132 | 0.0001 | 0.0000 | 0.0000 | 0.0000 | 0.0034 | 0.0000 |

#### Heat capacity and entropy

With x = hν/kT, a mode adds k·x²eˣ/(eˣ − 1)² to the heat capacity, k[x/(eˣ − 1) − ln(1 − e⁻ˣ)] to the entropy, and hν/2 + kT ln(1 − e⁻ˣ) to the free energy. These are averaged over the mesh, and given per atom. The mean square frequency is 15.28 THz², which corresponds to a Debye temperature of (h/k)·√(5⟨ν²⟩/3) = 242 K.

| T (K) | Free energy (meV) | Energy (meV) | Entropy (k) | Cv (k) | Cv (J/(g K)) |
| --- | --- | --- | --- | --- | --- |
| 0 | 19.80 | 19.80 | 0.0000 | 0.0000 | 0.0000 |
| 30 | 19.25 | 20.91 | 0.6428 | 1.0861 | 0.1166 |
| 40 | 18.54 | 22.01 | 1.0053 | 1.4350 | 0.1541 |
| 50 | 17.52 | 23.36 | 1.3554 | 1.7007 | 0.1826 |
| 75 | 13.74 | 27.55 | 2.1367 | 2.1422 | 0.2300 |
| 100 | 8.41 | 32.47 | 2.7921 | 2.4052 | 0.2582 |
| 125 | 1.78 | 37.84 | 3.3479 | 2.5707 | 0.2760 |
| 150 | −5.96 | 43.50 | 3.8268 | 2.6791 | 0.2876 |
| 200 | −24.22 | 55.35 | 4.6168 | 2.8043 | 0.3010 |
| 250 | −45.52 | 67.58 | 5.2503 | 2.8696 | 0.3081 |
| 300 | −69.31 | 80.04 | 5.7771 | 2.9074 | 0.3121 |
| 350 | −95.20 | 92.62 | 6.2272 | 2.9310 | 0.3146 |
| 400 | −122.89 | 105.28 | 6.6197 | 2.9467 | 0.3163 |
| 450 | −152.18 | 118.00 | 6.9674 | 2.9576 | 0.3175 |
| 500 | −182.88 | 130.77 | 7.2795 | 2.9655 | 0.3183 |
| 600 | −248.02 | 156.37 | 7.8212 | 2.9759 | 0.3195 |
| 700 | −317.44 | 182.04 | 8.2804 | 2.9822 | 0.3201 |
| 800 | −390.55 | 207.76 | 8.6789 | 2.9864 | 0.3206 |
| 900 | −466.89 | 233.51 | 9.0308 | 2.9892 | 0.3209 |
| 1000 | −546.09 | 259.28 | 9.3459 | 2.9912 | 0.3211 |

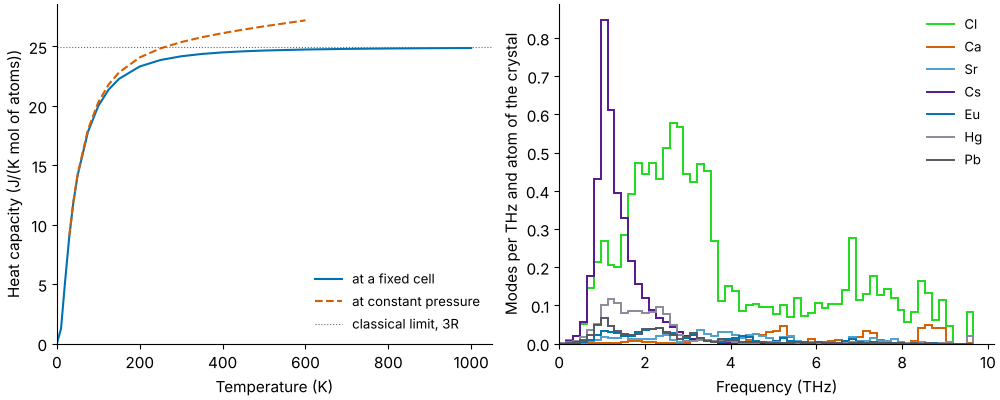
The lattice's heat capacity in ordering F4-1 (left), and the density of the phonons from which it comes, divided among the elements by their shares of each mode's kinetic energy (right). The curve at constant pressure ends before the strain from warming passes 1.7% in the mean or 3% in one direction.

#### Stiffness

The cell was strained by ±0.6% in each of the six Voigt directions, with shears as engineering strains, and its atoms were relaxed each time. x, y and z are the Cartesian axes in which the conventional cell's unit vectors are a = (1.000, 0.000, 0.000), b = (0.000, 1.000, 0.000), c = (−0.439, 0.000, 0.899). Stresses are in GPa, and positive in tension.

| Strain | xx | yy | zz | yz | xz | xy | Energy (meV/atom) | Largest shift (Å) |
| --- | --- | --- | --- | --- | --- | --- | --- | --- |
| +xx | 0.273 | 0.065 | 0.067 | 0.000 | 0.000 | 0.000 | 0.166 | 0.020 |
| −xx | −0.288 | −0.070 | −0.071 | 0.000 | 0.000 | 0.000 | 0.172 | 0.020 |
| +yy | 0.065 | 0.251 | 0.069 | 0.000 | 0.000 | 0.000 | 0.153 | 0.019 |
| −yy | −0.070 | −0.261 | −0.070 | 0.000 | 0.000 | 0.000 | 0.157 | 0.019 |
| +zz | 0.065 | 0.068 | 0.296 | 0.000 | 0.000 | 0.000 | 0.181 | 0.020 |
| −zz | −0.073 | −0.071 | −0.318 | 0.000 | 0.000 | 0.000 | 0.190 | 0.021 |
| +yz | −0.001 | 0.000 | 0.000 | 0.044 | 0.000 | 0.000 | 0.028 | 0.024 |
| −yz | −0.001 | 0.000 | 0.000 | −0.044 | 0.000 | 0.000 | 0.028 | 0.024 |
| +xz | 0.000 | −0.001 | 0.000 | 0.000 | 0.045 | 0.000 | 0.029 | 0.020 |
| −xz | 0.000 | −0.001 | 0.000 | 0.000 | −0.045 | 0.000 | 0.029 | 0.020 |
| +xy | 0.000 | 0.000 | 0.000 | 0.000 | 0.000 | 0.045 | 0.029 | 0.010 |
| −xy | 0.000 | 0.000 | −0.001 | 0.000 | 0.000 | −0.045 | 0.029 | 0.010 |

Each column of the stiffness is the difference between two such stresses over 0.012. So C₁₁ = (0.273 − (−0.288))/0.012 = 46.8 GPa. Making the matrix symmetric and giving it the relaxed structure's symmetry changes no entry by more than 0.1 GPa.

| C (GPa) | xx | yy | zz | yz | xz | xy |
| --- | --- | --- | --- | --- | --- | --- |
| xx | 46.8 | 11.3 | 11.5 | 0.0 | 0.0 | 0.0 |
| yy | 11.3 | 42.7 | 11.6 | 0.0 | −0.1 | 0.0 |
| zz | 11.5 | 11.6 | 51.2 | 0.0 | 0.0 | 0.0 |
| yz | 0.0 | 0.0 | 0.0 | 7.3 | 0.0 | 0.0 |
| xz | 0.0 | −0.1 | 0.0 | 0.0 | 7.6 | 0.0 |
| xy | 0.0 | 0.0 | 0.0 | 0.0 | 0.0 | 7.5 |

Its least eigenvalue is 7.3 GPa, so it resists every strain. Its inverse is the compliance S, and one over the sum of S's upper left nine entries is the static bulk modulus under even pressure, 23.2 GPa.

#### Grüneisen parameters

The force constants were calculated again in each of the twelve strained cells. A mode with eigenvector e and angular frequency ω then has γᵢ = −⟨e|∂D/∂εᵢ|e⟩/(2ω²) = −∂ln ω/∂εᵢ, where D is the dynamical matrix, and its volume parameter is the mean of γ along x, y and z. The optical modes at Γ are these. Each tensor is given the relaxed structure's symmetry, since a supercell can have less. Modes within 0.005 THz share their mean. No separate long-range electric term is added to the phonons, so the splitting of longitudinal from transverse optical modes is missing at Γ and rough near it.

| Mode | THz | Mostly | γ xx | γ yy | γ zz | γ volume |
| --- | --- | --- | --- | --- | --- | --- |
| 4 | 0.69 | Hg 46% | 4.73 | −0.59 | 1.07 | 1.74 |
| 5 | 0.73 | Cs 45% | 4.54 | 2.29 | −0.35 | 2.16 |
| 6 | 0.75 | Cs 35% | 2.58 | 0.36 | 0.38 | 1.11 |
| 7 | 0.78 | Cs 40% | 1.85 | 0.20 | 0.93 | 0.99 |
| 8 | 0.82 | Cs 53% | 5.14 | 7.73 | −5.94 | 2.31 |
| 9 | 0.84 | Cs 43% | 3.16 | 3.44 | −1.99 | 1.54 |
| 10 | 0.89 | Cs 52% | 4.38 | 4.36 | −0.07 | 2.89 |
| 11 | 0.90 | Cs 51% | 4.38 | 4.36 | −0.07 | 2.89 |
| 12 | 0.95 | Cs 72% | 5.52 | 2.31 | 0.34 | 2.72 |
| 13 | 0.95 | Cs 50% | 5.52 | 2.31 | 0.34 | 2.72 |
| 14 | 0.97 | Cs 38% | 3.81 | 0.73 | −0.33 | 1.40 |
| 15 | 0.98 | Cs 76% | 3.60 | 3.06 | 1.02 | 2.56 |
| 16 | 0.98 | Cs 68% | 3.60 | 3.06 | 1.02 | 2.56 |
| 17 | 1.00 | Cs 70% | 2.30 | 4.10 | 1.70 | 2.70 |
| 18 | 1.00 | Cs 63% | 3.91 | 2.49 | 0.36 | 2.25 |
| 19 | 1.01 | Cs 68% | 3.91 | 2.49 | 0.36 | 2.25 |
| 20 | 1.03 | Cs 56% | 3.62 | 1.83 | 1.17 | 2.21 |
| 21 | 1.04 | Cs 72% | 2.07 | 5.56 | 2.15 | 3.26 |
| 22 | 1.05 | Cs 62% | 2.91 | 1.52 | 1.05 | 1.83 |
| 23 | 1.07 | Cs 44% | 1.66 | 5.27 | 0.13 | 2.36 |
| 24 | 1.09 | Cs 62% | 2.46 | 1.82 | 1.66 | 1.98 |
| 25 | 1.10 | Cs 55% | 0.99 | 3.41 | 0.46 | 1.62 |
| 26 | 1.11 | Cs 56% | 3.05 | 2.31 | 1.10 | 2.16 |
| 27 | 1.12 | Cs 57% | 3.09 | 2.01 | 2.10 | 2.40 |
| 28 | 1.14 | Cs 52% | 2.93 | 2.15 | 0.24 | 1.77 |
| 29 | 1.14 | Cs 76% | 2.93 | 2.15 | 0.24 | 1.77 |
| 30 | 1.16 | Cs 67% | 2.85 | 1.94 | 1.19 | 1.99 |
| 31 | 1.16 | Cs 46% | 2.85 | 1.94 | 1.19 | 1.99 |
| 32 | 1.19 | Cs 73% | 4.26 | 3.84 | 1.31 | 3.13 |
| 33 | 1.22 | Cs 68% | 1.77 | 3.15 | 0.51 | 1.81 |
| 34 | 1.23 | Cs 61% | 2.47 | 2.43 | 1.10 | 2.00 |
| 35 | 1.27 | Cs 60% | 1.85 | 2.24 | 0.47 | 1.52 |
| 36 | 1.27 | Cs 46% | 1.85 | 2.24 | 0.47 | 1.52 |
| 37 | 1.28 | Cs 80% | 2.21 | 3.15 | 0.55 | 1.97 |
| 38 | 1.29 | Cs 69% | 2.58 | 2.85 | 1.01 | 2.15 |
| 39 | 1.31 | Cs 55% | 3.19 | 3.56 | 0.96 | 2.57 |
| 40 | 1.32 | Cs 63% | 1.10 | 1.15 | 1.70 | 1.31 |
| 41 | 1.37 | Cs 54% | 1.48 | 2.24 | 1.53 | 1.75 |
| 42 | 1.37 | Cs 56% | 1.48 | 2.24 | 1.53 | 1.75 |
| 43 | 1.39 | Cl 75% | 1.63 | 1.90 | 4.01 | 2.51 |
| 44 | 1.40 | Cs 69% | 1.63 | 1.90 | 4.01 | 2.51 |
| 45 | 1.42 | Cl 60% | 1.95 | 0.38 | 3.95 | 2.09 |
| 46 | 1.45 | Cs 71% | 3.04 | 2.73 | 1.64 | 2.47 |
| 47 | 1.47 | Cl 41% | 1.68 | 1.79 | 1.23 | 1.57 |
| 48 | 1.50 | Cl 47% | 3.13 | 4.33 | 1.58 | 3.02 |
| 49 | 1.50 | Cl 32% | 1.14 | 0.22 | 0.66 | 0.67 |
| 50 | 1.53 | Cs 37% | 1.40 | 0.45 | 0.68 | 0.84 |
| 51 | 1.53 | Cs 70% | 2.41 | 4.13 | 2.43 | 2.99 |
| 52 | 1.56 | Cs 42% | 2.77 | 6.52 | 4.19 | 4.49 |
| 53 | 1.59 | Cl 46% | 2.65 | 2.70 | 2.80 | 2.71 |
| 54 | 1.59 | Cs 58% | 2.65 | 2.70 | 2.80 | 2.71 |
| 55 | 1.64 | Cl 64% | 3.41 | 2.01 | −2.27 | 1.05 |
| 56 | 1.67 | Cl 59% | 1.63 | 3.54 | −0.83 | 1.45 |
| 57 | 1.69 | Cl 58% | 1.11 | 3.68 | −1.06 | 1.24 |
| 58 | 1.69 | Cl 60% | 4.39 | 2.96 | 2.89 | 3.42 |
| 59 | 1.75 | Cs 38% | 1.58 | 1.05 | 2.26 | 1.63 |
| 60 | 1.77 | Cl 58% | 2.22 | 6.32 | 0.19 | 2.91 |
| 61 | 1.82 | Hg 40% | 1.56 | 1.61 | 4.51 | 2.56 |
| 62 | 1.83 | Cs 60% | 2.26 | 2.82 | 2.29 | 2.46 |
| 63 | 1.84 | Cl 48% | 2.70 | 3.95 | 1.20 | 2.62 |
| 64 | 1.87 | Cl 63% | 3.36 | 1.64 | 1.06 | 2.02 |
| 65 | 1.93 | Cl 79% | 3.85 | 1.72 | −2.00 | 1.19 |
| 66 | 1.96 | Cl 82% | 3.70 | 1.08 | 1.32 | 2.03 |
| 67 | 1.97 | Cl 73% | 3.55 | 1.57 | −0.09 | 1.68 |
| 68 | 1.99 | Cl 75% | 3.37 | 4.27 | 1.56 | 3.06 |
| 69 | 2.02 | Cl 69% | 3.07 | 1.03 | 0.36 | 1.49 |
| 70 | 2.03 | Pb 58% | 0.94 | 1.33 | 4.09 | 2.12 |
| 71 | 2.07 | Cl 53% | 2.17 | 0.07 | 0.67 | 0.97 |
| 72 | 2.11 | Cl 77% | 1.71 | 2.60 | −1.27 | 1.01 |
| 73 | 2.14 | Hg 57% | 1.46 | 1.50 | 1.17 | 1.37 |
| 74 | 2.14 | Cl 71% | 1.46 | 1.50 | 1.17 | 1.37 |
| 75 | 2.16 | Cl 68% | 4.71 | 1.19 | 3.26 | 3.05 |
| 76 | 2.17 | Cl 73% | 1.60 | 2.87 | 0.81 | 1.76 |
| 77 | 2.21 | Cl 84% | 2.26 | 2.05 | 4.70 | 3.00 |
| 78 | 2.22 | Cl 75% | 1.74 | 1.64 | 0.24 | 1.20 |
| 79 | 2.23 | Cl 70% | 1.54 | 2.09 | 1.11 | 1.58 |
| 80 | 2.25 | Cl 64% | 0.55 | 2.01 | 0.99 | 1.18 |
| 81 | 2.28 | Cl 65% | 2.52 | 2.22 | 4.98 | 3.24 |
| 82 | 2.29 | Cl 63% | 0.36 | 2.31 | −0.83 | 0.61 |
| 83 | 2.32 | Cl 62% | 1.17 | 2.08 | −0.59 | 0.89 |
| 84 | 2.34 | Cl 61% | 1.80 | −1.12 | 0.44 | 0.37 |
| 85 | 2.35 | Cl 75% | 1.50 | 2.13 | 0.68 | 1.44 |
| 86 | 2.41 | Cl 79% | −0.79 | 3.55 | 1.45 | 1.41 |
| 87 | 2.42 | Cl 85% | 2.04 | 0.95 | 1.54 | 1.51 |
| 88 | 2.46 | Cl 87% | 1.31 | 2.18 | 1.93 | 1.81 |
| 89 | 2.46 | Cl 64% | 1.31 | 2.18 | 1.93 | 1.81 |
| 90 | 2.49 | Cl 85% | 2.04 | 1.41 | 2.23 | 1.89 |
| 91 | 2.49 | Cl 82% | 2.04 | 1.41 | 2.23 | 1.89 |
| 92 | 2.53 | Cl 75% | 3.70 | 0.00 | 1.22 | 1.64 |
| 93 | 2.54 | Cl 63% | 1.09 | 2.31 | 0.77 | 1.39 |
| 94 | 2.55 | Cl 63% | 1.16 | 1.86 | 4.70 | 2.57 |
| 95 | 2.58 | Cl 79% | 0.46 | 1.13 | 2.34 | 1.31 |
| 96 | 2.58 | Cl 63% | 0.46 | 1.13 | 2.34 | 1.31 |
| 97 | 2.62 | Cl 88% | 0.86 | 1.21 | 2.84 | 1.63 |
| 98 | 2.66 | Cl 77% | 1.99 | 0.75 | 4.04 | 2.26 |
| 99 | 2.70 | Cl 73% | 1.63 | 1.61 | 1.35 | 1.53 |
| 100 | 2.70 | Cl 76% | 1.63 | 1.61 | 1.35 | 1.53 |
| 101 | 2.72 | Cl 47% | 3.12 | 0.69 | 1.49 | 1.77 |
| 102 | 2.74 | Cl 76% | 1.40 | 0.32 | 3.27 | 1.66 |
| 103 | 2.76 | Cl 87% | 5.90 | 1.58 | 2.68 | 3.39 |
| 104 | 2.78 | Cl 85% | 2.89 | −0.11 | 2.21 | 1.67 |
| 105 | 2.80 | Cl 73% | 1.48 | 1.18 | 2.68 | 1.78 |
| 106 | 2.83 | Cl 86% | 0.41 | 0.49 | 2.99 | 1.30 |
| 107 | 2.83 | Eu 53% | 0.41 | 0.49 | 2.99 | 1.30 |
| 108 | 2.88 | Cl 85% | 0.44 | 2.44 | 0.54 | 1.14 |
| 109 | 2.90 | Cl 83% | 2.31 | 2.33 | 1.25 | 1.96 |
| 110 | 2.93 | Cl 93% | 1.38 | 0.73 | 2.16 | 1.42 |
| 111 | 2.94 | Cl 93% | 0.69 | 1.44 | 1.13 | 1.09 |
| 112 | 2.96 | Cl 93% | 1.32 | 0.45 | 1.15 | 0.97 |
| 113 | 3.00 | Cl 86% | 2.41 | 1.97 | 1.89 | 2.09 |
| 114 | 3.01 | Cl 94% | 3.78 | 0.35 | 1.73 | 1.95 |
| 115 | 3.09 | Cl 85% | 1.61 | 1.09 | 1.23 | 1.31 |
| 116 | 3.10 | Cl 88% | 1.56 | 1.41 | 1.41 | 1.46 |
| 117 | 3.11 | Cl 81% | 0.93 | 3.11 | 0.75 | 1.59 |
| 118 | 3.12 | Cl 89% | 1.87 | 2.07 | 1.77 | 1.90 |
| 119 | 3.16 | Cl 84% | 3.08 | 1.72 | 0.18 | 1.66 |
| 120 | 3.18 | Cl 73% | 1.77 | −0.16 | 0.57 | 0.73 |
| 121 | 3.20 | Cl 80% | 0.97 | 0.86 | 2.71 | 1.52 |
| 122 | 3.22 | Cl 94% | 4.37 | 4.24 | −0.38 | 2.74 |
| 123 | 3.25 | Cl 48% | −0.13 | 0.16 | 1.74 | 0.59 |
| 124 | 3.27 | Cl 99% | 1.06 | 0.35 | 1.31 | 0.91 |
| 125 | 3.31 | Cl 95% | 0.56 | 1.47 | 0.89 | 0.98 |
| 126 | 3.34 | Cl 87% | 0.00 | 1.87 | 0.49 | 0.78 |
| 127 | 3.44 | Cl 88% | 1.82 | 1.65 | 3.47 | 2.31 |
| 128 | 3.45 | Cl 93% | 1.41 | 0.94 | 1.73 | 1.36 |
| 129 | 3.46 | Cl 96% | 0.30 | 1.18 | 1.08 | 0.85 |
| 130 | 3.51 | Cl 95% | 1.32 | 0.96 | 1.48 | 1.25 |
| 131 | 3.56 | Cl 97% | 1.06 | 0.33 | 1.01 | 0.80 |
| 132 | 3.59 | Cl 93% | 1.17 | 0.39 | 0.98 | 0.85 |
| 133 | 3.75 | Cl 99% | 0.76 | 0.89 | 0.92 | 0.86 |
| 134 | 3.82 | Cl 52% | 3.66 | 0.86 | −0.15 | 1.45 |
| 135 | 4.02 | Cl 88% | 2.46 | 3.21 | −0.28 | 1.80 |
| 136 | 4.06 | Cl 38% | −0.35 | 3.80 | −0.07 | 1.13 |
| 137 | 4.09 | Cl 82% | 2.01 | 3.26 | −0.50 | 1.59 |
| 138 | 4.10 | Sr 52% | −0.28 | −0.11 | 3.05 | 0.88 |
| 139 | 4.23 | Cl 82% | −1.37 | −2.99 | −4.92 | −3.09 |
| 140 | 4.36 | Cl 48% | 3.93 | 0.62 | −0.63 | 1.31 |
| 141 | 4.62 | Cl 52% | 0.21 | 3.59 | −0.39 | 1.14 |
| 142 | 4.67 | Cl 60% | 0.54 | 3.24 | −0.67 | 1.04 |
| 143 | 4.71 | Ca 52% | −0.28 | −0.57 | 4.03 | 1.06 |
| 144 | 4.79 | Cl 70% | 0.55 | 1.86 | −0.52 | 0.63 |
| 145 | 5.04 | Cl 84% | −1.23 | −1.80 | −3.28 | −2.11 |
| 146 | 5.26 | Cl 66% | 0.54 | 3.03 | 0.70 | 1.42 |
| 147 | 5.39 | Sr 67% | 3.26 | 0.27 | −0.14 | 1.13 |
| 148 | 5.39 | Ca 38% | −0.27 | −0.36 | 4.67 | 1.35 |
| 149 | 5.56 | Cl 81% | 0.16 | 4.54 | 0.99 | 1.90 |
| 150 | 5.85 | Cl 85% | 0.02 | 3.66 | 0.38 | 1.35 |
| 151 | 6.04 | Cl 93% | −0.36 | −1.22 | 2.23 | 0.21 |
| 152 | 6.14 | Cl 97% | 6.29 | 0.69 | 0.48 | 2.49 |
| 153 | 6.44 | Cl 90% | 0.53 | 2.46 | 0.72 | 1.24 |
| 154 | 6.44 | Cl 99% | 0.53 | 2.46 | 0.72 | 1.24 |
| 155 | 6.53 | Cl 94% | 0.29 | 4.37 | −0.98 | 1.23 |
| 156 | 6.58 | Cl 97% | 1.38 | 0.26 | 4.38 | 2.01 |
| 157 | 6.75 | Cl 84% | 3.68 | −0.05 | 0.51 | 1.38 |
| 158 | 6.83 | Cl 89% | 1.45 | 1.91 | 0.53 | 1.30 |
| 159 | 6.85 | Cl 88% | 0.26 | 0.42 | 5.92 | 2.20 |
| 160 | 6.87 | Cl 92% | 2.12 | 0.29 | 4.05 | 2.15 |
| 161 | 6.91 | Cl 60% | 0.45 | 1.95 | 0.38 | 0.93 |
| 162 | 7.08 | Cl 93% | 1.62 | 0.93 | 0.52 | 1.02 |
| 163 | 7.14 | Cl 86% | −0.16 | 3.72 | −0.18 | 1.13 |
| 164 | 7.23 | Ca 98% | 5.13 | −0.34 | −0.45 | 1.44 |
| 165 | 7.40 | Cl 74% | 3.49 | −0.09 | 0.31 | 1.24 |
| 166 | 7.42 | Cl 85% | 0.00 | 2.66 | 0.78 | 1.15 |
| 167 | 7.51 | Cl 87% | −0.07 | 2.81 | 0.35 | 1.03 |
| 168 | 7.52 | Cl 94% | 1.27 | 0.78 | 0.36 | 0.80 |
| 169 | 7.71 | Cl 98% | 1.18 | 0.50 | 1.72 | 1.13 |
| 170 | 7.74 | Cl 93% | −0.34 | −0.03 | 2.98 | 0.87 |
| 171 | 8.02 | Cl 95% | −0.13 | 1.64 | 2.10 | 1.20 |
| 172 | 8.17 | Cl 97% | 2.28 | 0.52 | 1.76 | 1.52 |
| 173 | 8.43 | Cl 81% | 1.34 | −4.11 | −5.01 | −2.59 |
| 174 | 8.44 | Cl 52% | −0.12 | 0.10 | 6.31 | 2.10 |
| 175 | 8.45 | Cl 87% | −0.03 | 1.14 | 0.18 | 0.43 |
| 176 | 8.54 | Cl 89% | 0.95 | 1.73 | 1.12 | 1.27 |
| 177 | 8.63 | Cl 60% | 6.83 | −0.01 | 0.09 | 2.30 |
| 178 | 8.72 | Cl 57% | −0.29 | −0.03 | 5.59 | 1.75 |
| 179 | 8.84 | Cl 95% | −0.13 | −0.19 | −0.40 | −0.24 |
| 180 | 9.53 | Cl 79% | −2.04 | −3.17 | −0.84 | −2.02 |

Over the whole mesh, with the branches numbered by frequency at each wave vector:

| Branch | Range (THz) | Mean γ | Its standard deviation | Heat capacity at 300 K (k) | Mostly |
| --- | --- | --- | --- | --- | --- |
| 1 | 0.13 to 0.70 | 0.61 | 2.88 | 0.999 | Cl 38% |
| 2 | 0.16 to 0.72 | 1.14 | 0.89 | 0.999 | Cs 41% |
| 3 | 0.25 to 0.76 | 1.62 | 1.21 | 0.999 | Cs 44% |
| 4 | 0.50 to 0.78 | 2.06 | 1.15 | 0.999 | Cs 45% |
| 5 | 0.63 to 0.82 | 2.32 | 1.04 | 0.999 | Cs 43% |
| 6 | 0.71 to 0.86 | 2.17 | 0.72 | 0.999 | Cs 46% |
| 7 | 0.75 to 0.91 | 2.27 | 0.61 | 0.999 | Cs 49% |
| 8 | 0.77 to 0.93 | 2.38 | 0.60 | 0.998 | Cs 51% |
| 9 | 0.81 to 0.93 | 2.50 | 0.63 | 0.998 | Cs 52% |
| 10 | 0.84 to 0.96 | 2.43 | 0.45 | 0.998 | Cs 55% |
| 11 | 0.87 to 0.96 | 2.62 | 0.42 | 0.998 | Cs 59% |
| 12 | 0.88 to 0.97 | 2.67 | 0.54 | 0.998 | Cs 58% |
| 13 | 0.91 to 0.99 | 2.47 | 0.45 | 0.998 | Cs 59% |
| 14 | 0.93 to 1.00 | 2.44 | 0.40 | 0.998 | Cs 61% |
| 15 | 0.95 to 1.01 | 2.37 | 0.39 | 0.998 | Cs 63% |
| 16 | 0.95 to 1.02 | 2.38 | 0.36 | 0.998 | Cs 64% |
| 17 | 0.97 to 1.03 | 2.42 | 0.34 | 0.998 | Cs 66% |
| 18 | 0.98 to 1.05 | 2.41 | 0.38 | 0.998 | Cs 64% |
| 19 | 1.00 to 1.06 | 2.29 | 0.33 | 0.998 | Cs 64% |
| 20 | 1.01 to 1.07 | 2.31 | 0.34 | 0.998 | Cs 64% |
| 21 | 1.02 to 1.08 | 2.16 | 0.35 | 0.998 | Cs 64% |
| 22 | 1.04 to 1.09 | 2.15 | 0.31 | 0.998 | Cs 63% |
| 23 | 1.05 to 1.11 | 2.12 | 0.28 | 0.998 | Cs 62% |
| 24 | 1.06 to 1.12 | 2.06 | 0.32 | 0.997 | Cs 63% |
| 25 | 1.07 to 1.13 | 2.02 | 0.28 | 0.997 | Cs 63% |
| 26 | 1.09 to 1.14 | 1.93 | 0.26 | 0.997 | Cs 63% |
| 27 | 1.10 to 1.16 | 1.95 | 0.27 | 0.997 | Cs 61% |
| 28 | 1.11 to 1.17 | 1.86 | 0.23 | 0.997 | Cs 60% |
| 29 | 1.12 to 1.18 | 1.97 | 0.23 | 0.997 | Cs 59% |
| 30 | 1.14 to 1.20 | 1.96 | 0.25 | 0.997 | Cs 59% |
| 31 | 1.16 to 1.22 | 1.97 | 0.24 | 0.997 | Cs 58% |
| 32 | 1.17 to 1.23 | 1.95 | 0.27 | 0.997 | Cs 60% |
| 33 | 1.19 to 1.24 | 1.95 | 0.25 | 0.997 | Cs 59% |
| 34 | 1.20 to 1.26 | 1.94 | 0.24 | 0.997 | Cs 61% |
| 35 | 1.21 to 1.28 | 1.96 | 0.30 | 0.997 | Cs 60% |
| 36 | 1.23 to 1.30 | 1.98 | 0.26 | 0.997 | Cs 61% |
| 37 | 1.26 to 1.32 | 2.06 | 0.32 | 0.996 | Cs 55% |
| 38 | 1.26 to 1.35 | 2.06 | 0.30 | 0.996 | Cs 56% |
| 39 | 1.28 to 1.37 | 2.03 | 0.26 | 0.996 | Cs 55% |
| 40 | 1.30 to 1.40 | 2.08 | 0.30 | 0.996 | Cs 52% |
| 41 | 1.32 to 1.42 | 2.11 | 0.28 | 0.996 | Cs 49% |
| 42 | 1.35 to 1.45 | 2.20 | 0.32 | 0.996 | Cs 47% |
| 43 | 1.36 to 1.47 | 2.24 | 0.33 | 0.996 | Cs 46% |
| 44 | 1.39 to 1.49 | 2.26 | 0.31 | 0.996 | Cs 44% |
| 45 | 1.42 to 1.53 | 2.30 | 0.37 | 0.995 | Cs 44% |
| 46 | 1.44 to 1.54 | 2.24 | 0.35 | 0.995 | Cs 43% |
| 47 | 1.46 to 1.56 | 2.23 | 0.33 | 0.995 | Cs 44% |
| 48 | 1.47 to 1.58 | 2.21 | 0.33 | 0.995 | Cs 41% |
| 49 | 1.50 to 1.61 | 2.28 | 0.32 | 0.995 | Cs 42% |
| 50 | 1.53 to 1.63 | 2.23 | 0.32 | 0.995 | Cs 40% |
| 51 | 1.54 to 1.65 | 2.22 | 0.35 | 0.995 | Cl 42% |
| 52 | 1.56 to 1.67 | 2.31 | 0.38 | 0.994 | Cl 46% |
| 53 | 1.57 to 1.69 | 2.18 | 0.42 | 0.994 | Cl 47% |
| 54 | 1.60 to 1.70 | 2.07 | 0.42 | 0.994 | Cl 48% |
| 55 | 1.64 to 1.73 | 2.07 | 0.38 | 0.994 | Cl 51% |
| 56 | 1.65 to 1.74 | 2.00 | 0.40 | 0.994 | Cl 54% |
| 57 | 1.68 to 1.77 | 2.11 | 0.37 | 0.994 | Cl 56% |
| 58 | 1.70 to 1.78 | 2.19 | 0.39 | 0.994 | Cl 58% |
| 59 | 1.72 to 1.80 | 2.06 | 0.33 | 0.993 | Cl 57% |
| 60 | 1.76 to 1.82 | 2.09 | 0.33 | 0.993 | Cl 55% |
| 61 | 1.79 to 1.85 | 2.12 | 0.32 | 0.993 | Cl 58% |
| 62 | 1.82 to 1.88 | 2.08 | 0.36 | 0.993 | Cl 57% |
| 63 | 1.83 to 1.90 | 1.97 | 0.32 | 0.993 | Cl 60% |
| 64 | 1.86 to 1.91 | 2.02 | 0.31 | 0.992 | Cl 64% |
| 65 | 1.87 to 1.95 | 2.03 | 0.37 | 0.992 | Cl 65% |
| 66 | 1.89 to 1.96 | 2.03 | 0.40 | 0.992 | Cl 63% |
| 67 | 1.91 to 1.98 | 1.95 | 0.44 | 0.992 | Cl 63% |
| 68 | 1.92 to 2.00 | 1.84 | 0.36 | 0.992 | Cl 62% |
| 69 | 1.95 to 2.03 | 1.70 | 0.35 | 0.992 | Cl 60% |
| 70 | 1.96 to 2.06 | 1.72 | 0.28 | 0.991 | Cl 57% |
| 71 | 1.99 to 2.08 | 1.65 | 0.30 | 0.991 | Cl 58% |
| 72 | 2.01 to 2.10 | 1.61 | 0.33 | 0.991 | Cl 62% |
| 73 | 2.03 to 2.12 | 1.62 | 0.46 | 0.991 | Cl 63% |
| 74 | 2.06 to 2.14 | 1.71 | 0.33 | 0.991 | Cl 61% |
| 75 | 2.09 to 2.17 | 1.82 | 0.29 | 0.990 | Cl 61% |
| 76 | 2.11 to 2.19 | 1.71 | 0.39 | 0.990 | Cl 63% |
| 77 | 2.12 to 2.21 | 1.75 | 0.38 | 0.990 | Cl 66% |
| 78 | 2.15 to 2.24 | 1.75 | 0.44 | 0.990 | Cl 66% |
| 79 | 2.17 to 2.26 | 1.88 | 0.43 | 0.990 | Cl 69% |
| 80 | 2.21 to 2.29 | 1.70 | 0.43 | 0.989 | Cl 64% |
| 81 | 2.23 to 2.33 | 1.67 | 0.39 | 0.989 | Cl 65% |
| 82 | 2.26 to 2.35 | 1.40 | 0.48 | 0.989 | Cl 63% |
| 83 | 2.28 to 2.37 | 1.52 | 0.46 | 0.989 | Cl 60% |
| 84 | 2.29 to 2.38 | 1.42 | 0.43 | 0.988 | Cl 60% |
| 85 | 2.32 to 2.40 | 1.45 | 0.47 | 0.988 | Cl 61% |
| 86 | 2.35 to 2.42 | 1.42 | 0.43 | 0.988 | Cl 61% |
| 87 | 2.37 to 2.44 | 1.42 | 0.37 | 0.988 | Cl 64% |
| 88 | 2.40 to 2.46 | 1.44 | 0.32 | 0.988 | Cl 65% |
| 89 | 2.41 to 2.49 | 1.54 | 0.33 | 0.987 | Cl 67% |
| 90 | 2.43 to 2.55 | 1.58 | 0.34 | 0.987 | Cl 70% |
| 91 | 2.44 to 2.57 | 1.58 | 0.32 | 0.987 | Cl 71% |
| 92 | 2.47 to 2.58 | 1.60 | 0.28 | 0.987 | Cl 71% |
| 93 | 2.48 to 2.59 | 1.62 | 0.28 | 0.986 | Cl 72% |
| 94 | 2.51 to 2.60 | 1.67 | 0.25 | 0.986 | Cl 76% |
| 95 | 2.55 to 2.64 | 1.68 | 0.24 | 0.986 | Cl 75% |
| 96 | 2.57 to 2.65 | 1.66 | 0.20 | 0.986 | Cl 77% |
| 97 | 2.60 to 2.67 | 1.56 | 0.28 | 0.985 | Cl 80% |
| 98 | 2.63 to 2.69 | 1.59 | 0.25 | 0.985 | Cl 81% |
| 99 | 2.64 to 2.71 | 1.66 | 0.17 | 0.985 | Cl 81% |
| 100 | 2.66 to 2.74 | 1.65 | 0.20 | 0.985 | Cl 80% |
| 101 | 2.68 to 2.76 | 1.53 | 0.15 | 0.984 | Cl 80% |
| 102 | 2.70 to 2.79 | 1.54 | 0.14 | 0.984 | Cl 81% |
| 103 | 2.73 to 2.82 | 1.57 | 0.11 | 0.984 | Cl 83% |
| 104 | 2.75 to 2.84 | 1.57 | 0.18 | 0.983 | Cl 84% |
| 105 | 2.76 to 2.89 | 1.49 | 0.14 | 0.983 | Cl 87% |
| 106 | 2.78 to 2.91 | 1.48 | 0.11 | 0.983 | Cl 87% |
| 107 | 2.81 to 2.94 | 1.45 | 0.13 | 0.983 | Cl 89% |
| 108 | 2.84 to 2.96 | 1.52 | 0.15 | 0.982 | Cl 88% |
| 109 | 2.85 to 3.01 | 1.45 | 0.20 | 0.982 | Cl 89% |
| 110 | 2.87 to 3.03 | 1.53 | 0.19 | 0.982 | Cl 85% |
| 111 | 2.88 to 3.05 | 1.47 | 0.24 | 0.981 | Cl 86% |
| 112 | 2.94 to 3.09 | 1.49 | 0.28 | 0.981 | Cl 87% |
| 113 | 3.00 to 3.12 | 1.60 | 0.40 | 0.980 | Cl 85% |
| 114 | 3.03 to 3.14 | 1.49 | 0.24 | 0.980 | Cl 83% |
| 115 | 3.06 to 3.19 | 1.47 | 0.13 | 0.979 | Cl 81% |
| 116 | 3.08 to 3.21 | 1.48 | 0.13 | 0.979 | Cl 78% |
| 117 | 3.11 to 3.26 | 1.40 | 0.22 | 0.979 | Cl 77% |
| 118 | 3.13 to 3.30 | 1.36 | 0.22 | 0.978 | Cl 77% |
| 119 | 3.18 to 3.32 | 1.40 | 0.26 | 0.978 | Cl 82% |
| 120 | 3.20 to 3.36 | 1.30 | 0.20 | 0.977 | Cl 85% |
| 121 | 3.21 to 3.38 | 1.22 | 0.18 | 0.977 | Cl 84% |
| 122 | 3.25 to 3.40 | 1.19 | 0.19 | 0.977 | Cl 87% |
| 123 | 3.26 to 3.42 | 1.18 | 0.21 | 0.976 | Cl 85% |
| 124 | 3.28 to 3.43 | 1.18 | 0.16 | 0.976 | Cl 85% |
| 125 | 3.32 to 3.47 | 1.14 | 0.13 | 0.975 | Cl 87% |
| 126 | 3.36 to 3.52 | 1.19 | 0.20 | 0.975 | Cl 85% |
| 127 | 3.42 to 3.56 | 1.19 | 0.20 | 0.974 | Cl 88% |
| 128 | 3.44 to 3.58 | 1.02 | 0.23 | 0.974 | Cl 90% |
| 129 | 3.46 to 3.66 | 1.21 | 0.26 | 0.973 | Cl 79% |
| 130 | 3.51 to 3.68 | 1.00 | 0.24 | 0.973 | Cl 85% |
| 131 | 3.56 to 3.78 | 1.00 | 0.28 | 0.972 | Cl 81% |
| 132 | 3.58 to 3.99 | 1.10 | 0.25 | 0.970 | Cl 69% |
| 133 | 3.70 to 4.02 | 1.32 | 0.33 | 0.969 | Cl 69% |
| 134 | 3.75 to 4.06 | 1.49 | 0.32 | 0.968 | Cl 66% |
| 135 | 3.85 to 4.19 | 1.36 | 0.41 | 0.966 | Cl 71% |
| 136 | 4.00 to 4.23 | 1.42 | 0.28 | 0.965 | Cl 73% |
| 137 | 4.04 to 4.43 | 1.35 | 0.40 | 0.964 | Cl 67% |
| 138 | 4.12 to 4.48 | 1.26 | 0.41 | 0.962 | Cl 65% |
| 139 | 4.25 to 4.56 | 0.82 | 0.91 | 0.960 | Cl 61% |
| 140 | 4.31 to 4.66 | 0.60 | 0.84 | 0.958 | Cl 64% |
| 141 | 4.52 to 4.71 | 0.74 | 0.55 | 0.956 | Cl 62% |
| 142 | 4.62 to 4.83 | 0.93 | 0.51 | 0.954 | Cl 64% |
| 143 | 4.70 to 4.95 | 0.83 | 0.44 | 0.952 | Cl 63% |
| 144 | 4.81 to 5.08 | 0.93 | 0.39 | 0.950 | Cl 59% |
| 145 | 4.90 to 5.23 | 0.97 | 0.79 | 0.947 | Cl 65% |
| 146 | 5.05 to 5.36 | 1.26 | 0.53 | 0.945 | Cl 58% |
| 147 | 5.12 to 5.39 | 1.09 | 0.44 | 0.943 | Cl 48% |
| 148 | 5.22 to 5.63 | 0.20 | 1.10 | 0.940 | Cl 65% |
| 149 | 5.28 to 5.73 | 1.16 | 1.02 | 0.938 | Cl 82% |
| 150 | 5.43 to 6.04 | 1.58 | 0.33 | 0.933 | Cl 88% |
| 151 | 5.63 to 6.11 | 1.38 | 0.59 | 0.930 | Cl 86% |
| 152 | 5.71 to 6.15 | 1.36 | 0.60 | 0.927 | Cl 85% |
| 153 | 5.86 to 6.44 | 0.80 | 0.42 | 0.923 | Cl 88% |
| 154 | 6.06 to 6.47 | 1.09 | 0.44 | 0.919 | Cl 91% |
| 155 | 6.21 to 6.62 | 1.21 | 0.32 | 0.917 | Cl 88% |
| 156 | 6.43 to 6.73 | 1.31 | 0.38 | 0.913 | Cl 88% |
| 157 | 6.63 to 6.77 | 1.76 | 0.30 | 0.909 | Cl 89% |
| 158 | 6.73 to 6.83 | 1.68 | 0.21 | 0.907 | Cl 88% |
| 159 | 6.77 to 6.88 | 1.36 | 0.27 | 0.906 | Cl 85% |
| 160 | 6.81 to 6.93 | 1.40 | 0.28 | 0.905 | Cl 84% |
| 161 | 6.88 to 7.10 | 1.28 | 0.17 | 0.903 | Cl 81% |
| 162 | 6.98 to 7.16 | 1.25 | 0.11 | 0.900 | Cl 78% |
| 163 | 7.10 to 7.30 | 1.27 | 0.14 | 0.897 | Cl 76% |
| 164 | 7.15 to 7.34 | 1.31 | 0.21 | 0.895 | Cl 74% |
| 165 | 7.27 to 7.37 | 1.21 | 0.24 | 0.893 | Cl 81% |
| 166 | 7.35 to 7.50 | 1.22 | 0.28 | 0.890 | Cl 85% |
| 167 | 7.47 to 7.62 | 1.01 | 0.16 | 0.887 | Cl 89% |
| 168 | 7.54 to 7.73 | 1.25 | 0.20 | 0.884 | Cl 89% |
| 169 | 7.66 to 7.87 | 1.07 | 0.18 | 0.881 | Cl 89% |
| 170 | 7.74 to 7.94 | 1.16 | 0.15 | 0.878 | Cl 87% |
| 171 | 7.92 to 8.18 | −0.28 | 0.89 | 0.873 | Cl 90% |
| 172 | 8.14 to 8.35 | 0.55 | 0.60 | 0.866 | Cl 90% |
| 173 | 8.36 to 8.47 | 0.34 | 1.11 | 0.862 | Cl 84% |
| 174 | 8.42 to 8.65 | 1.44 | 0.61 | 0.859 | Cl 70% |
| 175 | 8.43 to 8.67 | 1.10 | 0.61 | 0.857 | Cl 75% |
| 176 | 8.50 to 8.86 | 1.18 | 0.67 | 0.854 | Cl 71% |
| 177 | 8.65 to 8.91 | 1.89 | 0.21 | 0.851 | Cl 61% |
| 178 | 8.68 to 8.99 | 1.52 | 0.65 | 0.847 | Cl 65% |
| 179 | 8.86 to 9.17 | −0.45 | 0.74 | 0.843 | Cl 85% |
| 180 | 9.53 to 9.66 | −1.94 | 0.05 | 0.825 | Cl 79% |

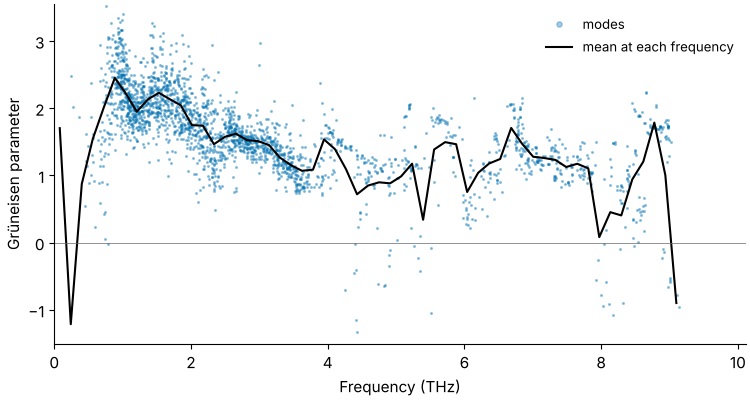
The volume Grüneisen parameters of 2,500 modes of ordering F4-1 picked at random from the mesh, of which 35 lie outside the plot. A positive one softens as the crystal swells. Modes with a negative one hold 2.5% of the heat capacity at 300 K.

#### Expansion to first order

Warming at a fixed cell builds up a thermal pressure, positive in compression, whose slope with temperature is Σ c·γᵢ/V over the modes, where c is a mode's heat capacity. Letting the cell yield turns that into α = S·Σ c·γ/V. At 300 K, Cv = 2.9074 k per atom and V = 31.832 Å³ per atom, so Cv/V = 1.2610 MPa/K.

| Direction | γ, weighted by heat capacity | Thermal pressure's slope (MPa/K) | α (10⁻⁶/K) |
| --- | --- | --- | --- |
| xx | 1.949 | 2.458 | 40.59 |
| yy | 1.850 | 2.333 | 41.89 |
| zz | 1.061 | 1.338 | 7.47 |
| yz | 0.000 | 0.000 | 0.00 |
| xz | −0.020 | −0.026 | −2.98 |
| xy | 0.000 | 0.000 | 0.00 |

The first three add up to a volume coefficient of 90.0×10⁻⁶/K, and the shears are engineering strains. The tensor's principal values are 7.4, 40.7, 41.9×10⁻⁶/K. Zero-point motion alone swells the static cell by 0.57% in volume. The heat capacity at constant pressure adds T·V·α·C·α, which is 0.1436 k per atom at 300 K.

| T (K) | γ = αBV/Cv | α along a (10⁻⁶/K) | along b | along c | α volume | Volume over the static one (%) | Cp (J/(K mol of atoms)) |
| --- | --- | --- | --- | --- | --- | --- | --- |
| 30 | 2.028 | 21.04 | 22.90 | 2.77 | 41.25 | 0.618 | 9.060 |
| 40 | 1.950 | 25.69 | 27.59 | 5.22 | 52.40 | 0.665 | 11.992 |
| 50 | 1.893 | 28.88 | 30.86 | 7.05 | 60.30 | 0.721 | 14.237 |
| 75 | 1.802 | 33.62 | 35.72 | 9.97 | 72.30 | 0.889 | 18.012 |
| 100 | 1.750 | 36.15 | 38.20 | 11.69 | 78.80 | 1.078 | 20.311 |
| 125 | 1.717 | 37.67 | 39.57 | 12.78 | 82.65 | 1.280 | 21.801 |
| 150 | 1.696 | 38.63 | 40.39 | 13.50 | 85.08 | 1.490 | 22.815 |
| 200 | 1.672 | 39.71 | 41.25 | 14.33 | 87.80 | 1.923 | 24.078 |
| 250 | 1.660 | 40.27 | 41.66 | 14.77 | 89.18 | 2.366 | 24.839 |
| 300 | 1.652 | 40.59 | 41.89 | 15.03 | 89.96 | 2.814 | 25.367 |
| 350 | 1.648 | 40.79 | 42.03 | 15.19 | 90.45 | 3.265 | 25.776 |
| 400 | 1.645 | 40.92 | 42.13 | 15.30 | 90.77 | 3.718 | 26.118 |
| 450 | 1.643 | 41.02 | 42.19 | 15.37 | 91.00 | 4.173 | 26.419 |
| 500 | 1.642 | 41.08 | 42.23 | 15.42 | 91.16 | 4.628 | 26.694 |
| 600 | 1.640 | 41.17 | 42.29 | 15.50 | 91.37 | 5.541 | 27.199 |

Under 30 K the mesh is too coarse for the few modes that count. By 700 K the strain from warming has passed 1.7% in the mean or 3% in one direction, and a theory of first order gives no value.

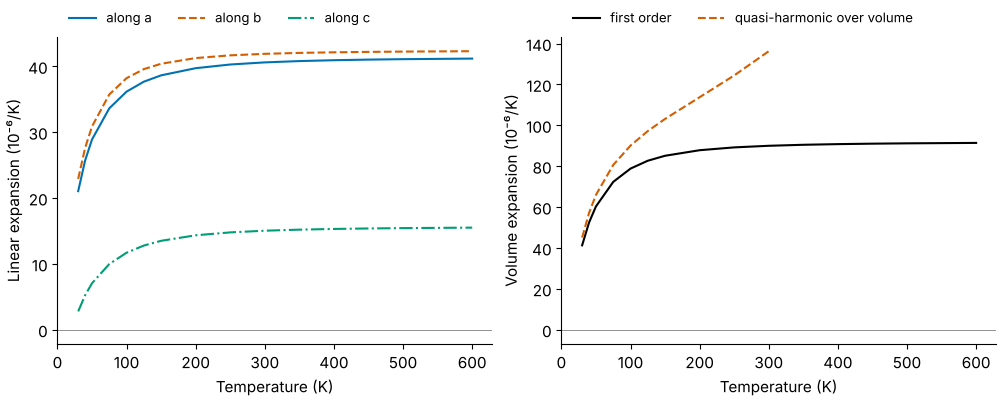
The coefficients of thermal expansion of ordering F4-1, along the conventional cell's axes to first order (left) and of its volume (right). The first-order curves end before the strain from warming passes 1.7% in the mean or 3% in one direction. The quasi-harmonic curve ends where its least free energy leaves the volumes in the fit, or at 1,000 K.

#### The quasi-harmonic approximation over volume

At each of these volumes the cell's shape and the atoms were relaxed in the static potential, and the phonons were calculated again. Energies are in meV per atom, the static one being measured from the static minimum.

| Change (%) | Volume (Å³/atom) | Static energy | Static pressure (GPa) | Lowest mode (THz) | Mean (THz) | Phonons' free energy at 0 K | 300 K | 600 K | 900 K | In the fit |
| --- | --- | --- | --- | --- | --- | --- | --- | --- | --- | --- |
| −3.5 | 30.718 | 3.04 | 0.906 | 0.07i | 3.339 | 20.71 | −65.03 | −239.58 | −454.26 | no |
| −2.0 | 31.196 | 0.96 | 0.495 | 0.14 | 3.276 | 20.32 | −66.81 | −243.10 | −459.54 | yes |
| −1.0 | 31.514 | 0.24 | 0.239 | 0.13 | 3.234 | 20.06 | −68.03 | −245.49 | −463.11 | yes |
| 0.0 | 31.832 | 0.00 | 0.000 | 0.13 | 3.191 | 19.80 | −69.31 | −248.01 | −466.88 | yes |
| 1.0 | 32.151 | 0.22 | −0.224 | 0.13 | 3.150 | 19.54 | −70.63 | −250.61 | −470.76 | yes |
| 2.0 | 32.469 | 0.88 | −0.432 | 0.13 | 3.109 | 19.29 | −71.97 | −253.25 | −474.72 | yes |
| 3.5 | 32.946 | 2.60 | −0.717 | 0.12 | 3.049 | 18.92 | −74.04 | −257.35 | −480.85 | yes |
| 5.0 | 33.424 | 5.12 | −0.963 | 0.72i | 2.989 | 18.56 | −75.21 | −259.10 | −483.00 | no |
| 7.0 | 34.061 | 9.40 | −1.191 | 0.98i | 2.934 | 18.21 | −78.05 | −264.86 | −491.73 | no |
| 9.5 | 34.856 | 15.97 | −1.444 | 0.32i | 2.869 | 17.80 | −81.22 | −271.07 | −500.96 | no |

Modes that are imaginary or under 0.1 THz are left out of the sums, and take their entropy with them. So the fit uses the longest run of volumes round the static one in which a real lowest mode keeps a third of its frequency, the share that is left out changes by under 0.05%, the cell relaxed, and the results lie on smooth curves.

The static energy is fitted by a third-order Birch–Murnaghan curve, which gives the calculated pressures within 0.01 GPa, and the phonons' free energy by a parabola, which misses it at 300 K by at most 0.014 meV per atom. Their sum F is least at the equilibrium volume. There B = V·∂²F/∂V², α = (∂s/∂V)/B with s the entropy, and Cp = Cv + T·V·B·α².

| T (K) | Volume (Å³/atom) | B (GPa) | α volume (10⁻⁶/K) | The same to first order | Cp (J/(K mol of atoms)) |
| --- | --- | --- | --- | --- | --- |
| 0 | 32.0132 | 22.6 | 0.0 | 0.0 | 0.000 |
| 50 | 32.0679 | 22.0 | 66.0 | 60.3 | 14.343 |
| 75 | 32.1270 | 21.6 | 80.6 | 72.3 | 18.118 |
| 100 | 32.1957 | 21.1 | 90.1 | 78.8 | 20.427 |
| 125 | 32.2715 | 20.6 | 97.2 | 82.7 | 21.937 |
| 150 | 32.3524 | 20.1 | 103.1 | 85.1 | 22.982 |
| 200 | 32.5284 | 19.1 | 113.7 | 87.8 | 24.352 |
| 250 | 32.7223 | 18.0 | 124.4 | 89.2 | 25.290 |
| 300 | 32.9363 | 16.9 | 136.2 | 90.0 | 26.087 |

By 350 K the least free energy has left the volumes in the fit, and no value is given.

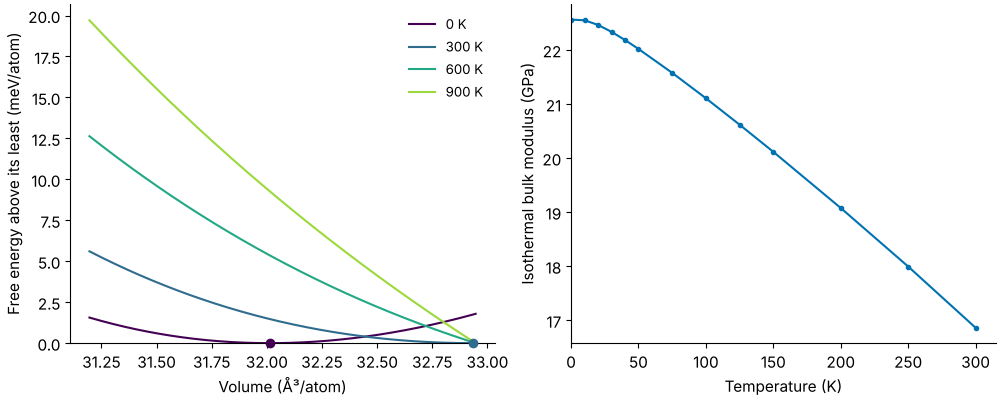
The fitted quasi-harmonic free energy of ordering F4-1 against volume, each curve measured from its own lowest value, with a dot on each minimum that lies inside the range (left). The bulk modulus is the curvature at the minimum (right).

#### Error bars

The first-order calculation was repeated with a supercell of 540 atoms, a mesh of 6×6×4 and strains of ±1.0%. Its lowest mode is 0.12 THz. At 300 K the two runs give the following.

| Run | α along a (10⁻⁶/K) | along b | along c | α volume | γ = αBV/Cv | Static B (GPa) | Cp (J/(K mol of atoms)) | Entropy (J/(K mol of atoms)) |
| --- | --- | --- | --- | --- | --- | --- | --- | --- |
| Main | 40.59 | 41.89 | 15.03 | 89.96 | 1.65 | 23.16 | 25.37 | 48.03 |
| Repeated | 39.87 | 43.63 | 14.03 | 89.88 | 1.65 | 23.16 | 25.38 | 48.05 |

The fit over volume was repeated without an outer volume.

| Fit | B (GPa) | α volume (10⁻⁶/K) |
| --- | --- | --- |
| All volumes | 16.86 | 136.23 |
| Without the smallest | 17.13 | 133.01 |

| Value | Source | Arithmetic | Change |
| --- | --- | --- | --- |
| Volume expansion, first order (10⁻⁶/K) | supercell, mesh and strain | 89.88 − 89.96 | −0.08 |
| Volume expansion, first order (10⁻⁶/K) | the two theories | 136.23 − 89.96 | 46.27 |
| Volume expansion, quasi-harmonic over volume (10⁻⁶/K) | the two theories | 89.96 − 136.23 | −46.27 |
| Volume expansion, quasi-harmonic over volume (10⁻⁶/K) | the fit's range | 133.01 − 136.23 | −3.22 |
| Grüneisen parameter, αBV/Cv | supercell, mesh and strain | 1.65 − 1.65 | 0.00 |
| Grüneisen parameter, αBV/Cv | the two theories | 46.27 × 0.0184, which is BV/Cv in 10⁶ K | 0.85 |
| Cp (J/(K mol of atoms)) | supercell, mesh and strain | 25.38 − 25.37 | 0.01 |
| Cp (J/(K mol of atoms)) | the expansion's bar | 2 × 46.27/89.96 × 1.19, which is Cp − Cv | 1.22 |
| Vibrational entropy (J/(K mol of atoms)) | supercell, mesh and strain | 48.05 − 48.03 | 0.02 |
| Static bulk modulus (GPa) | supercell, mesh and strain | 23.16 − 23.16 | 0.00 |
| Bulk modulus, quasi-harmonic over volume (GPa) | the fit's range | 17.13 − 16.86 | 0.27 |

A value's bar is the root of the sum of the squares of its changes, and at least one in the last place that is printed.

### The polymorph's values

| At 300 K | Value | Error bar | The bar covers |
| --- | --- | --- | --- |
| Volume expansion, first order (10⁻⁶/K) | 90.0 | ±46.3 | supercell, mesh and strain; the two theories |
| Volume expansion, quasi-harmonic over volume (10⁻⁶/K) | 136.2 | ±46.4 | the two theories; the fit's range |
| Grüneisen parameter, αBV/Cv | 1.65 | ±0.85 | supercell, mesh and strain; the two theories |
| Cp (J/(K mol of atoms)) | 25.37 | ±1.22 | supercell, mesh and strain; the expansion's bar |
| Vibrational entropy (J/(K mol of atoms)) | 48.03 | ±0.02 | supercell, mesh and strain |
| Static bulk modulus (GPa) | 23.2 | ±0.1 | supercell, mesh and strain |
| Bulk modulus, quasi-harmonic over volume (GPa) | 16.9 | ±0.3 | the fit's range |
| Cp (J/(g K)) | 0.328 | ±0.016 | supercell, mesh and strain; the expansion's bar |
| Debye temperature of the hot limit, from the mean square frequency (K) | 242 | not calculated | nothing |

The linear expansion of ordering F4-1 at 300 K, to first order and in 10⁻⁶/K, is:

| Run | Along a | Along b | Along c | Least principal value | Middle | Greatest |
| --- | --- | --- | --- | --- | --- | --- |
| Main | 40.6 | 41.9 | 15.0 | 7.4 | 40.7 | 41.9 |
| Repeated with other settings | 39.9 | 43.6 | 14.0 | 6.3 | 39.9 | 43.6 |

As a test, six supercells were drawn from the harmonic phonons' own distribution of displacements, with zero-point motion. This is the rms force that the harmonic constants miss in them, as a share of the whole, at the first of 100, 300 and 600 K where it passes 40%. The test's supercell is smaller than the phonons', and has harmonic constants of its own. A large share need not shift an element's mean frequency much.

| T (K) | All atoms of ordering F4-1 | Cl | Ca | Sr | Cs | Eu | Hg | Pb |
| --- | --- | --- | --- | --- | --- | --- | --- | --- |
| 300 | 56% | 54% | 32% | 29% | 75% | 29% | 60% | 37% |

Ordering F4-49's thermal expansion couldn't be calculated. In the learned potential 0.36% of its harmonic modes are imaginary beyond 0.3i THz, down to 0.57i THz, in a supercell of 1260 atoms. Most of those modes are interpolated between the supercell's own wave vectors. At q = (−1/5, 2/5, 2/5) in the conventional cell's reciprocal axes, interpolation gives 0.57i THz, and a supercell that holds that wave vector gives 0.56i THz. So the structure may distort when cold. Values that start from harmonic phonons are given only where that share is at most 0.3%. Thermal motion may still hold the structure, which only dynamics can show. No bar covers anharmonicity beyond the quasi-harmonic level or the functional's error. The potential has no spins, so magnetic order, its heat capacity and its coupling to the lattice are left out. In ordering F4-1 56% of the rms force at 300 K isn't harmonic, so its values at that temperature and above are rough. No separate long-range electric term is added to the phonons, so the splitting of longitudinal from transverse optical modes is missing at Γ and rough near it. Values above room temperature assume that the phase survives. The electrons' heat capacity is left out.

## Thermal conductivity of the lattice of polymorph F4

The phonons here are calculated in the learned interatomic potential that was used for the structure search.

Phonons carry heat in two ways. Each mode travels as a particle until it is scattered, which gives κ = Σ c·v·v·τ/V from its heat capacity c, group velocity v and lifetime τ. Where branches lie closer together than their widths, heat also passes between them like a wave. That second part, the coherence, comes from the terms of the Green–Kubo formula that join two different branches at one wave vector, each weighted by a Lorentzian of their difference in frequency with the sum of their widths. It is negligible in simple crystals, but its share grows with temperature, and it can dominate in large or soft cells. Both need the modes' widths, and so the cubic part of the energy.

Polymorph F4 is an ensemble of orderings, and the values are those of ordering F4-1 (C2, 60 atoms) alone. It stands for 57% of the weight at 300 K, which is its own and that of any other orderings that weren't calculated and are assigned to it. It is periodic, so disorder among the sites isn't included.

### Ordering F4-1

The structure (60 atoms in the primitive cell) is at rest in the potential, and its harmonic constants come from a supercell of 1260 atoms.

#### How anharmonic it is

Six supercells were drawn at each temperature from the harmonic phonons' own distribution of displacements, with zero-point motion and without modes under 0.3 THz. The measure is the rms of the force that the harmonic constants miss, over the rms of the whole force. The test's supercell is smaller than the phonons', and has harmonic constants of its own. Perturbation theory is taken here to be rough where that passes 0.4.

| T (K) | All atoms | Cl | Ca | Sr | Cs | Eu | Hg | Pb |
| --- | --- | --- | --- | --- | --- | --- | --- | --- |
| 100 | 0.249 | 0.239 | 0.197 | 0.178 | 0.396 | 0.204 | 0.285 | 0.192 |
| 300 | 0.557 | 0.540 | 0.322 | 0.292 | 0.746 | 0.295 | 0.603 | 0.367 |
| 600 | 0.737 | 0.720 | 0.462 | 0.396 | 0.868 | 0.414 | 0.678 | 0.490 |

#### Third-order force constants

Each atom of the primitive cell was moved by ±0.03 Å along each axis, together with each atom within 6.88 Å of it, in a supercell of 180 atoms. That took 96,192 supercells. From the force F on a third atom, Φ = −[F(+,+) − F(+,−) − F(−,+) + F(−,−)]/(4h²), where h is the step. The constants were kept for the 56,964 ordered sets of three atoms, the first in the primitive cell, that all lie within that range of one another. They should not depend on the order of the three, and averaging over the orders changed them by 1.42%. They should also sum to zero over any one atom, since moving the whole crystal costs nothing. The cut-off breaks that rule slightly, and restoring it changed them by 1.31%.

#### Widths

A mode decays into two others, or merges with one, at a rate given by the golden rule, and its width is that rate over 2π. The sum runs over a mesh of 100 wave vectors, of which 39 are distinct, with tetrahedra for the conservation of energy. Natural isotopes add a width that doesn't depend on temperature. Widths here are full widths in THz, and a lifetime is τ = 1/(2π × width). These are the optical modes at Γ. The rule fails for a mode that is wider than its frequency, and overstates the isotopes' width in a flat branch. No separate long-range electric term is added to the phonons, so the splitting of longitudinal from transverse optical modes is missing at Γ and rough near it.

| Mode | THz | Width at 100 K | 300 K | 600 K | From isotopes | Lifetime at 300 K (ps) |
| --- | --- | --- | --- | --- | --- | --- |
| 4 | 0.69 | 0.0344 | 0.1074 | 0.2156 | 0.0000 | 1.48 |
| 5 | 0.73 | 0.0544 | 0.1702 | 0.3418 | 0.0000 | 0.935 |
| 6 | 0.75 | 0.0368 | 0.1143 | 0.2294 | 0.0000 | 1.39 |
| 7 | 0.78 | 0.0382 | 0.1202 | 0.2415 | 0.0000 | 1.32 |
| 8 | 0.82 | 0.1316 | 0.4052 | 0.8124 | 0.0000 | 0.393 |
| 9 | 0.84 | 0.0554 | 0.1728 | 0.3469 | 0.0000 | 0.921 |
| 10 | 0.89 | 0.1001 | 0.3125 | 0.6273 | 0.0001 | 0.509 |
| 11 | 0.90 | 0.1050 | 0.3271 | 0.6567 | 0.0001 | 0.486 |
| 12 | 0.95 | 0.1182 | 0.3687 | 0.7403 | 0.0000 | 0.432 |
| 13 | 0.95 | 0.0759 | 0.2411 | 0.4848 | 0.0000 | 0.660 |
| 14 | 0.97 | 0.0586 | 0.1823 | 0.3659 | 0.0000 | 0.873 |
| 15 | 0.98 | 0.1242 | 0.3895 | 0.7823 | 0.0001 | 0.409 |
| 16 | 0.98 | 0.0821 | 0.2563 | 0.5145 | 0.0000 | 0.621 |
| 17 | 1.00 | 0.1540 | 0.4790 | 0.9614 | 0.0000 | 0.332 |
| 18 | 1.00 | 0.0786 | 0.2466 | 0.4953 | 0.0001 | 0.645 |
| 19 | 1.01 | 0.0840 | 0.2617 | 0.5253 | 0.0000 | 0.608 |
| 20 | 1.03 | 0.0809 | 0.2533 | 0.5086 | 0.0001 | 0.628 |
| 21 | 1.04 | 0.0853 | 0.2680 | 0.5385 | 0.0000 | 0.594 |
| 22 | 1.05 | 0.0924 | 0.2874 | 0.5770 | 0.0000 | 0.554 |
| 23 | 1.07 | 0.0906 | 0.2837 | 0.5699 | 0.0002 | 0.561 |
| 24 | 1.09 | 0.0603 | 0.1894 | 0.3806 | 0.0001 | 0.840 |
| 25 | 1.10 | 0.0563 | 0.1781 | 0.3582 | 0.0001 | 0.893 |
| 26 | 1.11 | 0.0758 | 0.2375 | 0.4769 | 0.0001 | 0.670 |
| 27 | 1.12 | 0.0721 | 0.2256 | 0.4530 | 0.0001 | 0.705 |
| 28 | 1.14 | 0.0838 | 0.2617 | 0.5256 | 0.0001 | 0.608 |
| 29 | 1.14 | 0.0905 | 0.2844 | 0.5713 | 0.0000 | 0.560 |
| 30 | 1.16 | 0.0899 | 0.2881 | 0.5802 | 0.0000 | 0.552 |
| 31 | 1.16 | 0.0659 | 0.2060 | 0.4136 | 0.0001 | 0.772 |
| 32 | 1.19 | 0.0857 | 0.2679 | 0.5381 | 0.0001 | 0.594 |
| 33 | 1.22 | 0.0839 | 0.2631 | 0.5286 | 0.0000 | 0.605 |
| 34 | 1.23 | 0.0906 | 0.2839 | 0.5703 | 0.0001 | 0.560 |
| 35 | 1.27 | 0.0939 | 0.2951 | 0.5928 | 0.0001 | 0.539 |
| 36 | 1.27 | 0.0583 | 0.1811 | 0.3635 | 0.0001 | 0.879 |
| 37 | 1.28 | 0.0695 | 0.2188 | 0.4397 | 0.0001 | 0.727 |
| 38 | 1.29 | 0.0836 | 0.2620 | 0.5264 | 0.0000 | 0.607 |
| 39 | 1.31 | 0.0451 | 0.1428 | 0.2873 | 0.0001 | 1.11 |
| 40 | 1.32 | 0.0565 | 0.1775 | 0.3566 | 0.0000 | 0.896 |
| 41 | 1.37 | 0.0429 | 0.1359 | 0.2734 | 0.0001 | 1.17 |
| 42 | 1.37 | 0.0924 | 0.2888 | 0.5800 | 0.0001 | 0.551 |
| 43 | 1.39 | 0.1465 | 0.4572 | 0.9178 | 0.0003 | 0.348 |
| 44 | 1.40 | 0.1107 | 0.3405 | 0.6828 | 0.0001 | 0.467 |
| 45 | 1.42 | 0.1031 | 0.3220 | 0.6466 | 0.0002 | 0.494 |
| 46 | 1.45 | 0.0686 | 0.2183 | 0.4393 | 0.0000 | 0.729 |
| 47 | 1.47 | 0.0924 | 0.2889 | 0.5805 | 0.0002 | 0.551 |
| 48 | 1.50 | 0.1304 | 0.4024 | 0.8073 | 0.0003 | 0.395 |
| 49 | 1.50 | 0.0559 | 0.1740 | 0.3493 | 0.0002 | 0.914 |
| 50 | 1.53 | 0.0683 | 0.2129 | 0.4274 | 0.0002 | 0.747 |
| 51 | 1.53 | 0.1222 | 0.3767 | 0.7555 | 0.0001 | 0.422 |
| 52 | 1.56 | 0.1275 | 0.4058 | 0.8170 | 0.0002 | 0.392 |
| 53 | 1.59 | 0.1126 | 0.3498 | 0.7022 | 0.0003 | 0.455 |
| 54 | 1.59 | 0.1101 | 0.3447 | 0.6925 | 0.0003 | 0.461 |
| 55 | 1.64 | 0.2158 | 0.6495 | 1.2996 | 0.0006 | 0.245 |
| 56 | 1.67 | 0.1513 | 0.4642 | 0.9306 | 0.0008 | 0.342 |
| 57 | 1.69 | 0.1577 | 0.4847 | 0.9718 | 0.0008 | 0.328 |
| 58 | 1.69 | 0.1519 | 0.4699 | 0.9427 | 0.0009 | 0.338 |
| 59 | 1.75 | 0.0968 | 0.2985 | 0.5987 | 0.0002 | 0.533 |
| 60 | 1.77 | 0.1547 | 0.4733 | 0.9488 | 0.0013 | 0.335 |
| 61 | 1.82 | 0.1081 | 0.3291 | 0.6592 | 0.0005 | 0.483 |
| 62 | 1.83 | 0.1198 | 0.3677 | 0.7373 | 0.0004 | 0.432 |
| 63 | 1.84 | 0.1571 | 0.4804 | 0.9629 | 0.0010 | 0.331 |
| 64 | 1.87 | 0.2496 | 0.7576 | 1.5172 | 0.0017 | 0.210 |
| 65 | 1.93 | 0.1976 | 0.6035 | 1.2094 | 0.0023 | 0.263 |
| 66 | 1.96 | 0.2308 | 0.7005 | 1.4028 | 0.0016 | 0.227 |
| 67 | 1.97 | 0.2047 | 0.6204 | 1.2422 | 0.0015 | 0.256 |
| 68 | 1.99 | 0.1687 | 0.5074 | 1.0151 | 0.0040 | 0.311 |
| 69 | 2.02 | 0.1548 | 0.4734 | 0.9487 | 0.0014 | 0.335 |
| 70 | 2.03 | 0.0802 | 0.2449 | 0.4908 | 0.0003 | 0.649 |
| 71 | 2.07 | 0.1384 | 0.4209 | 0.8431 | 0.0008 | 0.377 |
| 72 | 2.11 | 0.2046 | 0.6186 | 1.2386 | 0.0024 | 0.256 |
| 73 | 2.14 | 0.1139 | 0.3578 | 0.7199 | 0.0007 | 0.444 |
| 74 | 2.14 | 0.1899 | 0.5736 | 1.1484 | 0.0014 | 0.277 |
| 75 | 2.16 | 0.2076 | 0.6275 | 1.2562 | 0.0020 | 0.253 |
| 76 | 2.17 | 0.1478 | 0.4459 | 0.8925 | 0.0014 | 0.356 |
| 77 | 2.21 | 0.1914 | 0.5837 | 1.1695 | 0.0028 | 0.271 |
| 78 | 2.22 | 0.1424 | 0.4343 | 0.8704 | 0.0011 | 0.366 |
| 79 | 2.23 | 0.1645 | 0.5012 | 1.0044 | 0.0018 | 0.316 |
| 80 | 2.25 | 0.1660 | 0.5077 | 1.0175 | 0.0017 | 0.312 |
| 81 | 2.28 | 0.1559 | 0.4761 | 0.9541 | 0.0024 | 0.333 |
| 82 | 2.29 | 0.1355 | 0.4228 | 0.8495 | 0.0014 | 0.375 |
| 83 | 2.32 | 0.1659 | 0.5057 | 1.0134 | 0.0020 | 0.313 |
| 84 | 2.34 | 0.0974 | 0.2990 | 0.5996 | 0.0014 | 0.530 |
| 85 | 2.35 | 0.1695 | 0.5161 | 1.0340 | 0.0017 | 0.307 |
| 86 | 2.41 | 0.2105 | 0.6371 | 1.2759 | 0.0033 | 0.249 |
| 87 | 2.42 | 0.1972 | 0.5994 | 1.2008 | 0.0030 | 0.264 |
| 88 | 2.46 | 0.2260 | 0.6795 | 1.3597 | 0.0040 | 0.233 |
| 89 | 2.46 | 0.1832 | 0.5560 | 1.1136 | 0.0023 | 0.285 |
| 90 | 2.49 | 0.2244 | 0.6760 | 1.3531 | 0.0028 | 0.234 |
| 91 | 2.49 | 0.2023 | 0.6097 | 1.2204 | 0.0025 | 0.260 |
| 92 | 2.53 | 0.1883 | 0.5672 | 1.1352 | 0.0033 | 0.279 |
| 93 | 2.54 | 0.1160 | 0.3511 | 0.7030 | 0.0020 | 0.451 |
| 94 | 2.55 | 0.1411 | 0.4316 | 0.8654 | 0.0032 | 0.366 |
| 95 | 2.58 | 0.1983 | 0.5968 | 1.1946 | 0.0037 | 0.265 |
| 96 | 2.58 | 0.1685 | 0.5057 | 1.0119 | 0.0025 | 0.313 |
| 97 | 2.62 | 0.2102 | 0.6366 | 1.2749 | 0.0043 | 0.248 |
| 98 | 2.66 | 0.2367 | 0.7121 | 1.4251 | 0.0034 | 0.222 |
| 99 | 2.70 | 0.1914 | 0.5849 | 1.1728 | 0.0044 | 0.270 |
| 100 | 2.70 | 0.1517 | 0.4537 | 0.9074 | 0.0008 | 0.350 |
| 101 | 2.72 | 0.2636 | 0.8470 | 1.7080 | 0.0030 | 0.187 |
| 102 | 2.74 | 0.2216 | 0.6639 | 1.3281 | 0.0055 | 0.238 |
| 103 | 2.76 | 0.1588 | 0.5104 | 1.0289 | 0.0021 | 0.311 |
| 104 | 2.78 | 0.2262 | 0.6755 | 1.3513 | 0.0028 | 0.235 |
| 105 | 2.80 | 0.1921 | 0.5763 | 1.1531 | 0.0046 | 0.274 |
| 106 | 2.83 | 0.1946 | 0.5795 | 1.1585 | 0.0062 | 0.272 |
| 107 | 2.83 | 0.1249 | 0.3757 | 0.7520 | 0.0021 | 0.421 |
| 108 | 2.88 | 0.1706 | 0.5081 | 1.0159 | 0.0024 | 0.312 |
| 109 | 2.90 | 0.1385 | 0.4313 | 0.8665 | 0.0024 | 0.367 |
| 110 | 2.93 | 0.1709 | 0.5070 | 1.0132 | 0.0034 | 0.312 |
| 111 | 2.94 | 0.1422 | 0.4243 | 0.8484 | 0.0034 | 0.372 |
| 112 | 2.96 | 0.1717 | 0.5086 | 1.0163 | 0.0027 | 0.311 |
| 113 | 3.00 | 0.1503 | 0.4551 | 0.9116 | 0.0030 | 0.347 |
| 114 | 3.01 | 0.1684 | 0.5329 | 1.0728 | 0.0018 | 0.298 |
| 115 | 3.09 | 0.1586 | 0.4691 | 0.9373 | 0.0023 | 0.338 |
| 116 | 3.10 | 0.1683 | 0.5041 | 1.0085 | 0.0033 | 0.314 |
| 117 | 3.11 | 0.1648 | 0.5015 | 1.0049 | 0.0033 | 0.315 |
| 118 | 3.12 | 0.1343 | 0.4008 | 0.8016 | 0.0044 | 0.393 |
| 119 | 3.16 | 0.2532 | 0.7559 | 1.5114 | 0.0049 | 0.209 |
| 120 | 3.18 | 0.1262 | 0.3763 | 0.7526 | 0.0033 | 0.419 |
| 121 | 3.20 | 0.1667 | 0.4942 | 0.9878 | 0.0024 | 0.320 |
| 122 | 3.22 | 0.2290 | 0.6829 | 1.3653 | 0.0040 | 0.232 |
| 123 | 3.25 | 0.1164 | 0.3693 | 0.7440 | 0.0010 | 0.430 |
| 124 | 3.27 | 0.1553 | 0.4550 | 0.9081 | 0.0057 | 0.345 |
| 125 | 3.31 | 0.1747 | 0.5214 | 1.0429 | 0.0052 | 0.302 |
| 126 | 3.34 | 0.2006 | 0.5909 | 1.1800 | 0.0050 | 0.267 |
| 127 | 3.44 | 0.5245 | 1.6556 | 3.3317 | 0.0035 | 0.0959 |
| 128 | 3.45 | 0.1722 | 0.5030 | 1.0036 | 0.0024 | 0.315 |
| 129 | 3.46 | 0.1805 | 0.5285 | 1.0548 | 0.0089 | 0.296 |
| 130 | 3.51 | 0.2101 | 0.6133 | 1.2237 | 0.0065 | 0.257 |
| 131 | 3.56 | 0.1868 | 0.5432 | 1.0834 | 0.0020 | 0.292 |
| 132 | 3.59 | 0.1814 | 0.5293 | 1.0560 | 0.0035 | 0.299 |
| 133 | 3.75 | 0.1864 | 0.5377 | 1.0714 | 0.0063 | 0.293 |
| 134 | 3.82 | 0.1672 | 0.5011 | 1.0030 | 0.0029 | 0.316 |
| 135 | 4.02 | 0.1994 | 0.5750 | 1.1459 | 0.0147 | 0.270 |
| 136 | 4.06 | 0.1136 | 0.3444 | 0.6905 | 0.0009 | 0.461 |
| 137 | 4.09 | 0.1733 | 0.5009 | 0.9985 | 0.0066 | 0.314 |
| 138 | 4.10 | 0.1863 | 0.5448 | 1.0876 | 0.0003 | 0.292 |
| 139 | 4.23 | 0.2434 | 0.7628 | 1.5343 | 0.0004 | 0.209 |
| 140 | 4.36 | 0.1693 | 0.4880 | 0.9726 | 0.0069 | 0.322 |
| 141 | 4.62 | 0.1608 | 0.5067 | 1.0199 | 0.0026 | 0.313 |
| 142 | 4.67 | 0.1645 | 0.4734 | 0.9433 | 0.0082 | 0.331 |
| 143 | 4.71 | 0.0809 | 0.2345 | 0.4679 | 0.0006 | 0.677 |
| 144 | 4.79 | 0.3107 | 1.0187 | 2.0589 | 0.0019 | 0.156 |
| 145 | 5.04 | 0.2004 | 0.6137 | 1.2316 | 0.0017 | 0.259 |
| 146 | 5.26 | 0.2011 | 0.6158 | 1.2357 | 0.0037 | 0.257 |
| 147 | 5.39 | 0.1606 | 0.4530 | 0.9007 | 0.0028 | 0.349 |
| 148 | 5.39 | 0.0779 | 0.2214 | 0.4408 | 0.0042 | 0.705 |
| 149 | 5.56 | 0.1126 | 0.3226 | 0.6428 | 0.0287 | 0.453 |
| 150 | 5.85 | 0.1213 | 0.3629 | 0.7265 | 0.0121 | 0.424 |
| 151 | 6.04 | 0.1329 | 0.4076 | 0.8189 | 0.0307 | 0.363 |
| 152 | 6.14 | 0.9498 | 2.6096 | 5.1763 | 0.0655 | 0.0595 |
| 153 | 6.44 | 0.2909 | 0.8146 | 1.6188 | 0.0095 | 0.193 |
| 154 | 6.44 | 0.1424 | 0.3894 | 0.7716 | 0.0296 | 0.380 |
| 155 | 6.53 | 0.3771 | 1.0781 | 2.1475 | 0.0135 | 0.146 |
| 156 | 6.58 | 0.2018 | 0.5628 | 1.1181 | 0.0070 | 0.279 |
| 157 | 6.75 | 0.0188 | 0.0530 | 0.1054 | 0.0776 | 1.22 |
| 158 | 6.83 | 0.0813 | 0.2181 | 0.4312 | 0.1267 | 0.462 |
| 159 | 6.85 | 0.2386 | 0.6738 | 1.3401 | 0.0505 | 0.220 |
| 160 | 6.87 | 0.0736 | 0.2249 | 0.4513 | 0.0073 | 0.686 |
| 161 | 6.91 | 0.1960 | 0.5696 | 1.1371 | 0.0032 | 0.278 |
| 162 | 7.08 | 0.0319 | 0.0871 | 0.1725 | 0.0634 | 1.06 |
| 163 | 7.14 | 0.1952 | 0.5431 | 1.0784 | 0.0203 | 0.283 |
| 164 | 7.23 | 0.0571 | 0.1636 | 0.3261 | 0.0297 | 0.823 |
| 165 | 7.40 | 0.0261 | 0.0685 | 0.1351 | 0.0740 | 1.12 |
| 166 | 7.42 | 0.1172 | 0.3208 | 0.6358 | 0.0201 | 0.467 |
| 167 | 7.51 | 0.1130 | 0.3060 | 0.6056 | 0.0281 | 0.476 |
| 168 | 7.52 | 0.1978 | 0.5050 | 0.9925 | 0.0449 | 0.289 |
| 169 | 7.71 | 0.1611 | 0.4205 | 0.8282 | 0.0290 | 0.354 |
| 170 | 7.74 | 0.1340 | 0.3879 | 0.7737 | 0.0115 | 0.399 |
| 171 | 8.02 | 0.1980 | 0.5285 | 1.0438 | 0.0187 | 0.291 |
| 172 | 8.17 | 0.0869 | 0.2339 | 0.4624 | 0.0159 | 0.637 |
| 173 | 8.43 | 0.3806 | 1.1676 | 2.3430 | 0.1328 | 0.122 |
| 174 | 8.44 | 0.0806 | 0.2171 | 0.4290 | 0.0227 | 0.664 |
| 175 | 8.45 | 0.2089 | 0.5373 | 1.0562 | 0.0149 | 0.288 |
| 176 | 8.54 | 0.3200 | 0.7970 | 1.5604 | 0.0230 | 0.194 |
| 177 | 8.63 | 0.0539 | 0.1402 | 0.2759 | 0.0095 | 1.06 |
| 178 | 8.72 | 0.0824 | 0.2159 | 0.4251 | 0.0435 | 0.613 |
| 179 | 8.84 | 0.1601 | 0.4133 | 0.8124 | 0.0038 | 0.382 |
| 180 | 9.53 | 0.0521 | 0.1286 | 0.2512 | 0.0000 | 1.24 |

Over the whole mesh at 300 K, with the branches numbered by frequency and the means weighted by heat capacity:

| Branch | Mean THz | Heat capacity (kJ/(m³ K)) | Mean speed (km/s) | Mean width (THz) | Particle conductivity (mW/(m K)) |
| --- | --- | --- | --- | --- | --- |
| 1 | 0.48 | 7.2 | 1.247 | 0.2375 | 8.4 |
| 2 | 0.56 | 7.2 | 1.073 | 0.1824 | 8.4 |
| 3 | 0.65 | 7.1 | 0.882 | 0.2076 | 6.0 |
| 4 | 0.70 | 7.2 | 0.495 | 0.2534 | 0.9 |
| 5 | 0.74 | 7.2 | 0.490 | 0.2565 | 1.0 |
| 6 | 0.79 | 7.2 | 0.388 | 0.2742 | 0.3 |
| 7 | 0.83 | 7.2 | 0.361 | 0.2474 | 0.3 |
| 8 | 0.85 | 7.2 | 0.323 | 0.2750 | 0.2 |
| 9 | 0.88 | 7.2 | 0.312 | 0.2400 | 0.2 |
| 10 | 0.90 | 7.2 | 0.271 | 0.2549 | 0.1 |
| 11 | 0.92 | 7.2 | 0.233 | 0.2660 | 0.1 |
| 12 | 0.93 | 7.2 | 0.219 | 0.2573 | 0.1 |
| 13 | 0.95 | 7.2 | 0.193 | 0.2464 | 0.1 |
| 14 | 0.97 | 7.2 | 0.166 | 0.2418 | 0.1 |
| 15 | 0.98 | 7.2 | 0.180 | 0.2401 | 0.1 |
| 16 | 0.99 | 7.2 | 0.164 | 0.2411 | 0.1 |
| 17 | 1.00 | 7.2 | 0.154 | 0.2460 | 0.0 |
| 18 | 1.02 | 7.2 | 0.130 | 0.2469 | 0.0 |
| 19 | 1.03 | 7.2 | 0.181 | 0.2439 | 0.1 |
| 20 | 1.04 | 7.2 | 0.148 | 0.2326 | 0.0 |
| 21 | 1.05 | 7.2 | 0.150 | 0.2342 | 0.0 |
| 22 | 1.07 | 7.2 | 0.146 | 0.2362 | 0.0 |
| 23 | 1.08 | 7.2 | 0.174 | 0.2316 | 0.1 |
| 24 | 1.09 | 7.2 | 0.172 | 0.2337 | 0.1 |
| 25 | 1.10 | 7.2 | 0.180 | 0.2237 | 0.1 |
| 26 | 1.12 | 7.2 | 0.169 | 0.2274 | 0.1 |
| 27 | 1.13 | 7.2 | 0.162 | 0.2301 | 0.1 |
| 28 | 1.14 | 7.2 | 0.203 | 0.2318 | 0.1 |
| 29 | 1.16 | 7.2 | 0.200 | 0.2440 | 0.1 |
| 30 | 1.17 | 7.2 | 0.173 | 0.2407 | 0.1 |
| 31 | 1.19 | 7.2 | 0.183 | 0.2571 | 0.1 |
| 32 | 1.20 | 7.2 | 0.184 | 0.2531 | 0.1 |
| 33 | 1.22 | 7.2 | 0.204 | 0.2564 | 0.1 |
| 34 | 1.24 | 7.2 | 0.204 | 0.2616 | 0.1 |
| 35 | 1.26 | 7.2 | 0.215 | 0.2642 | 0.1 |
| 36 | 1.28 | 7.2 | 0.202 | 0.2673 | 0.1 |
| 37 | 1.30 | 7.2 | 0.224 | 0.2721 | 0.1 |
| 38 | 1.31 | 7.2 | 0.253 | 0.2739 | 0.1 |
| 39 | 1.33 | 7.2 | 0.233 | 0.2762 | 0.1 |
| 40 | 1.36 | 7.2 | 0.237 | 0.2752 | 0.1 |
| 41 | 1.38 | 7.2 | 0.227 | 0.2868 | 0.1 |
| 42 | 1.40 | 7.2 | 0.264 | 0.2796 | 0.1 |
| 43 | 1.42 | 7.2 | 0.255 | 0.2955 | 0.1 |
| 44 | 1.44 | 7.2 | 0.317 | 0.2912 | 0.2 |
| 45 | 1.47 | 7.2 | 0.287 | 0.3133 | 0.1 |
| 46 | 1.49 | 7.2 | 0.265 | 0.3335 | 0.1 |
| 47 | 1.51 | 7.2 | 0.226 | 0.3524 | 0.1 |
| 48 | 1.54 | 7.2 | 0.264 | 0.3734 | 0.1 |
| 49 | 1.56 | 7.2 | 0.238 | 0.3741 | 0.1 |
| 50 | 1.58 | 7.2 | 0.266 | 0.3711 | 0.1 |
| 51 | 1.60 | 7.2 | 0.254 | 0.3773 | 0.1 |
| 52 | 1.62 | 7.2 | 0.228 | 0.4041 | 0.1 |
| 53 | 1.64 | 7.2 | 0.311 | 0.3995 | 0.1 |
| 54 | 1.66 | 7.2 | 0.278 | 0.4223 | 0.1 |
| 55 | 1.68 | 7.2 | 0.295 | 0.4297 | 0.1 |
| 56 | 1.70 | 7.2 | 0.320 | 0.4667 | 0.1 |
| 57 | 1.73 | 7.2 | 0.285 | 0.4722 | 0.1 |
| 58 | 1.75 | 7.2 | 0.327 | 0.4823 | 0.1 |
| 59 | 1.77 | 7.2 | 0.300 | 0.4889 | 0.1 |
| 60 | 1.80 | 7.2 | 0.329 | 0.4789 | 0.1 |
| 61 | 1.82 | 7.2 | 0.320 | 0.4868 | 0.1 |
| 62 | 1.85 | 7.2 | 0.339 | 0.5037 | 0.2 |
| 63 | 1.86 | 7.2 | 0.300 | 0.5329 | 0.1 |
| 64 | 1.88 | 7.2 | 0.231 | 0.5600 | 0.1 |
| 65 | 1.90 | 7.2 | 0.254 | 0.5864 | 0.1 |
| 66 | 1.92 | 7.2 | 0.216 | 0.5863 | 0.0 |
| 67 | 1.94 | 7.2 | 0.310 | 0.5637 | 0.1 |
| 68 | 1.97 | 7.2 | 0.357 | 0.5621 | 0.1 |
| 69 | 1.99 | 7.2 | 0.344 | 0.5280 | 0.1 |
| 70 | 2.01 | 7.2 | 0.316 | 0.5069 | 0.1 |
| 71 | 2.03 | 7.2 | 0.432 | 0.4894 | 0.3 |
| 72 | 2.06 | 7.2 | 0.339 | 0.5204 | 0.2 |
| 73 | 2.08 | 7.2 | 0.184 | 0.5146 | 0.0 |
| 74 | 2.10 | 7.2 | 0.214 | 0.5223 | 0.0 |
| 75 | 2.12 | 7.2 | 0.208 | 0.5101 | 0.0 |
| 76 | 2.15 | 7.2 | 0.269 | 0.5083 | 0.1 |
| 77 | 2.17 | 7.2 | 0.260 | 0.5391 | 0.1 |
| 78 | 2.19 | 7.2 | 0.318 | 0.5184 | 0.1 |
| 79 | 2.21 | 7.2 | 0.241 | 0.5600 | 0.1 |
| 80 | 2.24 | 7.2 | 0.328 | 0.5135 | 0.1 |
| 81 | 2.26 | 7.2 | 0.282 | 0.4965 | 0.1 |
| 82 | 2.29 | 7.1 | 0.216 | 0.4569 | 0.1 |
| 83 | 2.31 | 7.1 | 0.243 | 0.4682 | 0.1 |
| 84 | 2.34 | 7.1 | 0.242 | 0.4699 | 0.1 |
| 85 | 2.36 | 7.1 | 0.263 | 0.4836 | 0.1 |
| 86 | 2.38 | 7.1 | 0.214 | 0.4712 | 0.0 |
| 87 | 2.40 | 7.1 | 0.265 | 0.4978 | 0.1 |
| 88 | 2.43 | 7.1 | 0.201 | 0.4912 | 0.0 |
| 89 | 2.45 | 7.1 | 0.218 | 0.4832 | 0.0 |
| 90 | 2.48 | 7.1 | 0.338 | 0.5017 | 0.1 |
| 91 | 2.50 | 7.1 | 0.260 | 0.4956 | 0.1 |
| 92 | 2.52 | 7.1 | 0.227 | 0.5219 | 0.1 |
| 93 | 2.55 | 7.1 | 0.209 | 0.5320 | 0.0 |
| 94 | 2.57 | 7.1 | 0.225 | 0.5358 | 0.0 |
| 95 | 2.59 | 7.1 | 0.262 | 0.5348 | 0.1 |
| 96 | 2.61 | 7.1 | 0.206 | 0.5463 | 0.0 |
| 97 | 2.63 | 7.1 | 0.292 | 0.5687 | 0.1 |
| 98 | 2.65 | 7.1 | 0.211 | 0.5553 | 0.0 |
| 99 | 2.68 | 7.1 | 0.194 | 0.5641 | 0.0 |
| 100 | 2.70 | 7.1 | 0.199 | 0.5495 | 0.0 |
| 101 | 2.73 | 7.1 | 0.204 | 0.5544 | 0.0 |
| 102 | 2.75 | 7.1 | 0.274 | 0.5496 | 0.1 |
| 103 | 2.77 | 7.1 | 0.279 | 0.5485 | 0.1 |
| 104 | 2.80 | 7.1 | 0.226 | 0.5822 | 0.0 |
| 105 | 2.83 | 7.1 | 0.280 | 0.5830 | 0.1 |
| 106 | 2.85 | 7.1 | 0.355 | 0.5680 | 0.1 |
| 107 | 2.88 | 7.1 | 0.362 | 0.5579 | 0.1 |
| 108 | 2.91 | 7.1 | 0.290 | 0.5617 | 0.1 |
| 109 | 2.94 | 7.1 | 0.380 | 0.5388 | 0.1 |
| 110 | 2.96 | 7.1 | 0.376 | 0.5441 | 0.1 |
| 111 | 2.99 | 7.1 | 0.407 | 0.5239 | 0.1 |
| 112 | 3.02 | 7.1 | 0.335 | 0.5331 | 0.1 |
| 113 | 3.06 | 7.1 | 0.288 | 0.5013 | 0.1 |
| 114 | 3.10 | 7.1 | 0.274 | 0.5174 | 0.1 |
| 115 | 3.13 | 7.1 | 0.334 | 0.5004 | 0.1 |
| 116 | 3.16 | 7.1 | 0.265 | 0.5065 | 0.1 |
| 117 | 3.19 | 7.1 | 0.263 | 0.4949 | 0.1 |
| 118 | 3.23 | 7.1 | 0.287 | 0.4976 | 0.1 |
| 119 | 3.26 | 7.1 | 0.325 | 0.5166 | 0.1 |
| 120 | 3.29 | 7.1 | 0.288 | 0.5132 | 0.1 |
| 121 | 3.31 | 7.1 | 0.387 | 0.5093 | 0.1 |
| 122 | 3.34 | 7.1 | 0.310 | 0.5006 | 0.1 |
| 123 | 3.36 | 7.1 | 0.341 | 0.5049 | 0.1 |
| 124 | 3.39 | 7.1 | 0.226 | 0.5349 | 0.1 |
| 125 | 3.43 | 7.1 | 0.237 | 0.5731 | 0.1 |
| 126 | 3.45 | 7.0 | 0.276 | 0.6297 | 0.1 |
| 127 | 3.49 | 7.0 | 0.283 | 0.5944 | 0.1 |
| 128 | 3.53 | 7.0 | 0.304 | 0.5732 | 0.1 |
| 129 | 3.58 | 7.0 | 0.603 | 0.7008 | 0.2 |
| 130 | 3.62 | 7.0 | 0.515 | 0.7169 | 0.3 |
| 131 | 3.67 | 7.0 | 0.602 | 0.7101 | 0.2 |
| 132 | 3.78 | 7.0 | 0.637 | 0.5601 | 0.5 |
| 133 | 3.85 | 7.0 | 0.381 | 0.5478 | 0.2 |
| 134 | 3.93 | 7.0 | 0.563 | 0.5542 | 0.3 |
| 135 | 4.01 | 7.0 | 0.977 | 0.7527 | 0.6 |
| 136 | 4.08 | 7.0 | 0.661 | 0.5969 | 0.4 |
| 137 | 4.20 | 7.0 | 2.069 | 0.5304 | 4.6 |
| 138 | 4.29 | 7.0 | 1.177 | 0.4958 | 2.0 |
| 139 | 4.39 | 6.9 | 0.977 | 0.5364 | 1.2 |
| 140 | 4.49 | 6.9 | 0.955 | 0.5590 | 1.0 |
| 141 | 4.60 | 6.9 | 1.025 | 0.5702 | 1.2 |
| 142 | 4.70 | 6.9 | 0.588 | 0.6278 | 0.2 |
| 143 | 4.84 | 6.9 | 0.795 | 0.6120 | 0.8 |
| 144 | 4.94 | 6.9 | 1.191 | 0.4683 | 2.1 |
| 145 | 5.10 | 6.8 | 0.896 | 0.6172 | 0.8 |
| 146 | 5.20 | 6.8 | 1.377 | 0.4633 | 2.3 |
| 147 | 5.29 | 6.8 | 0.729 | 0.5299 | 0.7 |
| 148 | 5.40 | 6.8 | 0.802 | 0.5964 | 0.6 |
| 149 | 5.51 | 6.8 | 2.102 | 0.3799 | 11.1 |
| 150 | 5.69 | 6.7 | 1.435 | 0.5315 | 2.2 |
| 151 | 5.84 | 6.7 | 0.978 | 0.6759 | 0.6 |
| 152 | 5.97 | 6.7 | 0.564 | 0.9788 | 0.3 |
| 153 | 6.14 | 6.7 | 1.166 | 0.7128 | 1.2 |
| 154 | 6.31 | 6.6 | 1.123 | 0.5967 | 1.3 |
| 155 | 6.41 | 6.6 | 1.025 | 0.6070 | 1.3 |
| 156 | 6.58 | 6.6 | 0.664 | 0.6881 | 0.4 |
| 157 | 6.71 | 6.6 | 0.254 | 0.5276 | 0.1 |
| 158 | 6.79 | 6.6 | 0.249 | 0.4462 | 0.1 |
| 159 | 6.83 | 6.6 | 0.165 | 0.3785 | 0.0 |
| 160 | 6.87 | 6.5 | 0.189 | 0.3486 | 0.0 |
| 161 | 6.98 | 6.5 | 0.448 | 0.3944 | 0.3 |
| 162 | 7.08 | 6.5 | 0.662 | 0.3467 | 0.6 |
| 163 | 7.17 | 6.5 | 0.711 | 0.3843 | 0.6 |
| 164 | 7.26 | 6.5 | 0.364 | 0.4474 | 0.2 |
| 165 | 7.33 | 6.5 | 0.206 | 0.4145 | 0.1 |
| 166 | 7.42 | 6.4 | 0.551 | 0.3374 | 0.4 |
| 167 | 7.54 | 6.4 | 0.386 | 0.4489 | 0.1 |
| 168 | 7.64 | 6.4 | 0.537 | 0.3845 | 0.3 |
| 169 | 7.76 | 6.4 | 0.617 | 0.3801 | 0.5 |
| 170 | 7.85 | 6.3 | 0.460 | 0.3743 | 0.2 |
| 171 | 8.04 | 6.3 | 0.526 | 0.5642 | 0.2 |
| 172 | 8.27 | 6.3 | 0.345 | 0.5531 | 0.1 |
| 173 | 8.40 | 6.2 | 0.394 | 0.7139 | 0.2 |
| 174 | 8.50 | 6.2 | 0.649 | 0.4569 | 0.6 |
| 175 | 8.56 | 6.2 | 0.718 | 0.4162 | 0.8 |
| 176 | 8.66 | 6.2 | 0.662 | 0.4522 | 0.6 |
| 177 | 8.76 | 6.2 | 0.747 | 0.2357 | 1.0 |
| 178 | 8.91 | 6.1 | 0.639 | 0.2616 | 1.1 |
| 179 | 9.04 | 6.1 | 0.619 | 0.8100 | 0.3 |
| 180 | 9.58 | 6.0 | 0.226 | 0.4130 | 0.1 |

The heat capacity comes to 1.26 MJ/(m³ K), and the last column to 0.0829 W/(m K). The mean mode moves at 0.41 km/s and has a width of 0.45 THz, against a mean spacing between branches of 9.66/180 = 0.054 THz. Weighted by the particle conductivity, the median speed is 1.58 km/s, the median lifetime 0.56 ps and the median mean free path 1.0 nm.

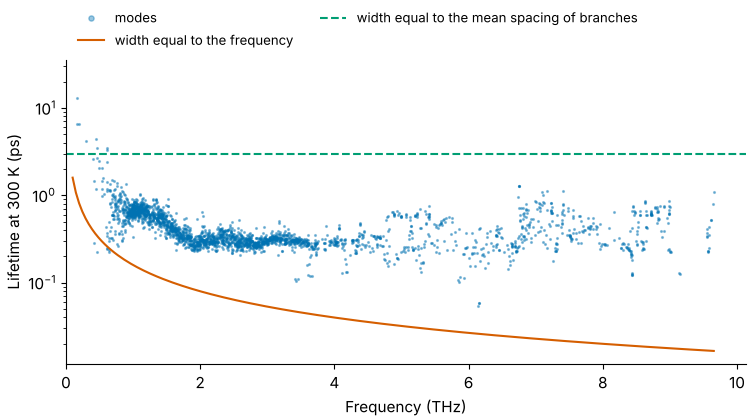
The lifetimes at 300 K of 2,500 modes of ordering F4-1, picked at random from the mesh's distinct wave vectors. Modes below the dashed line overlap their neighbours, as do some above it where branches crowd. Below the solid line a mode would hardly oscillate, and 6 of those drawn lie there.

#### The conductivity

Conductivities are in W/(m K). x, y and z are the Cartesian axes in which the conventional cell's unit vectors are a = (1.000, 0.000, 0.000), b = (0.000, 1.000, 0.000), c = (−0.439, 0.000, 0.899).

| T (K) | xx | yy | zz | yz | xz | xy | Mean as particles | Mean between branches | Mean in total | Width ÷ frequency, capped at 100%, mean by heat capacity |
| --- | --- | --- | --- | --- | --- | --- | --- | --- | --- | --- |
| 50 | 0.562 | 0.371 | 0.505 | 0.000 | 0.005 | 0.000 | 0.265 | 0.215 | 0.479 | 3.5% |
| 100 | 0.649 | 0.354 | 0.451 | 0.000 | 0.003 | 0.000 | 0.186 | 0.298 | 0.484 | 6.8% |
| 150 | 0.615 | 0.348 | 0.417 | 0.000 | 0.002 | 0.000 | 0.145 | 0.315 | 0.460 | 9.8% |
| 200 | 0.566 | 0.339 | 0.392 | 0.000 | 0.002 | 0.000 | 0.117 | 0.315 | 0.432 | 12.9% |
| 300 | 0.487 | 0.321 | 0.356 | 0.000 | 0.001 | 0.000 | 0.083 | 0.305 | 0.388 | 19.0% |
| 400 | 0.433 | 0.305 | 0.331 | 0.000 | 0.001 | 0.000 | 0.064 | 0.293 | 0.357 | 25.1% |
| 500 | 0.395 | 0.291 | 0.313 | 0.000 | 0.001 | 0.000 | 0.052 | 0.281 | 0.333 | 31.2% |
| 600 | 0.365 | 0.279 | 0.298 | 0.000 | 0.001 | 0.000 | 0.044 | 0.271 | 0.314 | 37.3% |
| 750 | 0.332 | 0.264 | 0.279 | 0.000 | 0.001 | 0.000 | 0.035 | 0.256 | 0.292 | 46.3% |
| 900 | 0.306 | 0.250 | 0.263 | 0.000 | 0.000 | 0.000 | 0.029 | 0.244 | 0.273 | 55.1% |

At 300 K the principal values are 0.321, 0.356 and 0.487, and the terms between branches give 79% of the mean. From 300 to 600 K the mean goes as T to the power −0.30, where particles with a classical heat capacity would give −1. The value at 50 K hangs on few modes, and is the least sure.

With the heat capacity C, the mean conductivity gives the diffusivity κ/C, which sets how fast a change of temperature spreads, and the effusivity √(κC), which sets how much heat a surface takes up.

| T (K) | κ (W/(m K)) | C (MJ/(m³ K)) | Diffusivity (mm²/s) | Effusivity (W √s/(m² K)) |
| --- | --- | --- | --- | --- |
| 100 | 0.484 | 1.04 | 0.464 | 710 |
| 300 | 0.388 | 1.26 | 0.308 | 700 |
| 600 | 0.314 | 1.29 | 0.243 | 640 |

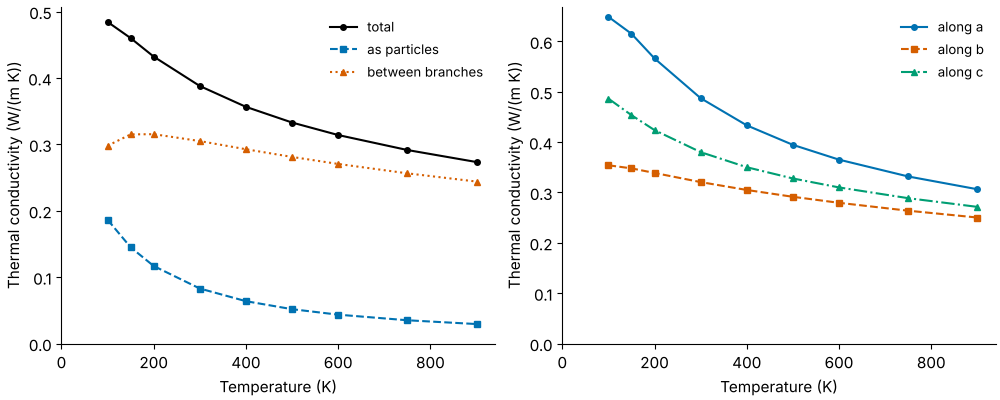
The lattice's thermal conductivity of ordering F4-1, from the first run (on a mesh, with Lorentzian lines), as the mean over directions with its two parts (left), and in total along the conventional cell's axes (right).

#### Which phonons carry it

| Frequency (THz) | Particle conductivity at 300 K (mW/(m K)) |
| --- | --- |
| 0.00 to 0.48 | 14.9 |
| 0.48 to 0.97 | 11.3 |
| 0.97 to 1.45 | 2.4 |
| 1.45 to 1.93 | 2.2 |
| 1.93 to 2.41 | 1.9 |
| 2.41 to 2.90 | 1.3 |
| 2.90 to 3.38 | 1.6 |
| 3.38 to 3.86 | 1.4 |
| 3.86 to 4.34 | 4.6 |
| 4.34 to 4.83 | 7.9 |
| 4.83 to 5.31 | 6.3 |
| 5.31 to 5.79 | 13.9 |
| 5.79 to 6.28 | 1.7 |
| 6.28 to 6.76 | 3.3 |
| 6.76 to 7.24 | 1.6 |
| 7.24 to 7.72 | 1.2 |
| 7.72 to 8.21 | 0.8 |
| 8.21 to 8.69 | 1.8 |
| 8.69 to 9.17 | 2.8 |
| 9.17 to 9.65 | 0.1 |

| Mean free path up to (nm) | Share of the particle conductivity |
| --- | --- |
| 0.060 | 0.6% |
| 0.12 | 4.3% |
| 0.24 | 14.5% |
| 0.48 | 29.0% |
| 0.96 | 47.7% |
| 1.9 | 63.2% |
| 3.9 | 79.9% |
| 7.7 | 90.6% |
| 15 | 98.7% |

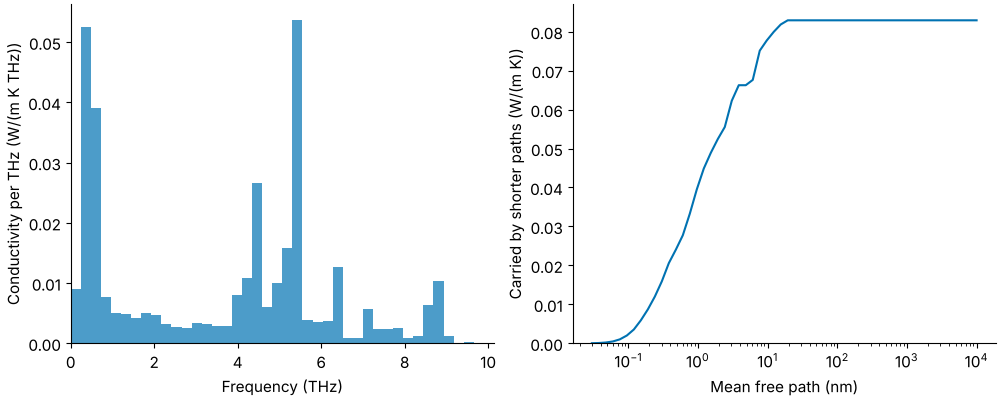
Which phonons of ordering F4-1 carry the particle part of the conductivity at 300 K, by frequency (left) and accumulated over mean free path (right). Half of it comes from under 4.3 THz, and half from paths shorter than 1.0 nm.

Walls a distance L apart add a rate of about v/L to each mode. This is the mean conductivity with them, taking the terms between branches as unchanged, beside that of an isotopically pure crystal.

| T (K) | Large crystal | L = 10 nm | L = 30 nm | L = 100 nm | L = 1,000 nm | No isotopes |
| --- | --- | --- | --- | --- | --- | --- |
| 100 | 0.484 | 0.419 | 0.448 | 0.469 | 0.483 | 0.495 |
| 300 | 0.388 | 0.374 | 0.382 | 0.386 | 0.388 | 0.391 |
| 600 | 0.314 | 0.310 | 0.312 | 0.314 | 0.314 | 0.315 |

#### Convergence

At 300 K, as means over directions in W/(m K):

| Run | Wave vectors | Range of the constants (Å) | As particles | Between branches | Total |
| --- | --- | --- | --- | --- | --- |
| Main | 100 | 6.88 | 0.083 | 0.305 | 0.388 |
| Coarser mesh | 24 | 6.88 | 0.072 | 0.302 | 0.373 |
| Coarser mesh and shorter range | 24 | 5.63 | 0.073 | 0.302 | 0.375 |

The runs' differences give an error bar on the mean at 300 K. Where the finer mesh gives more, what a mesh misses is taken to go as its spacing.

| Source | Arithmetic | Change (W/(m K)) |
| --- | --- | --- |
| Mesh, carried on to an endless one | (0.388 − 0.373)/(∛(100/24) − 1) | 0.025 |
| Range of the constants | 0.375 − 0.373 | 0.002 |

The root of the sum of their squares is 0.025 W/(m K).

A finite mesh misses the longest sound waves, and relaxation times treat collisions that keep the crystal momentum as if they resisted the flow. Both tend to make the value too low, and leaving out four-phonon scattering and defects makes it too high.

### The polymorph's values

At 300 K the mean is 0.39 ± 0.03 W/(m K). That bar is the mean's alone, and covers the mesh and the range of the third-order constants, but those constants weren't tested against DFT for ordering F4-1. It doesn't cover the harmonic supercell's size, four-phonon scattering, the shift of frequencies with temperature or defects, which may matter more.

At 300 K ordering F4-1 conducts 0.487, 0.321 and 0.380 W/(m K) along its conventional axes a, b and c. Half of its particle part comes from mean free paths under 1.0 nm, and grains of 30 nm would bring the mean down to 0.382 W/(m K).

Ordering F4-49 gives no value. In the learned potential 0.36% of its harmonic modes are imaginary beyond 0.3i THz, down to 0.57i THz, in a supercell of 1260 atoms. Most of those modes are interpolated between the supercell's own wave vectors. At q = (−1/5, 2/5, 2/5) in the conventional cell's reciprocal axes, interpolation gives 0.57i THz, and a supercell that holds that wave vector gives 0.56i THz. So the structure may distort when cold. Values that start from harmonic phonons are given only where that share is at most 0.3%. Thermal motion may still hold the structure, which only dynamics can show. In ordering F4-1 the modes' widths at 300 K average 19% of their frequencies, counting none as over 100%, and modes wider than their frequency hold 0.2% of the heat capacity. The theory takes the widths to be small, so the value is far rougher than its bar. This is the lattice's part alone. If it is a metal, as in the DFT that relaxed it, the electrons carry heat too and scatter the phonons, and both are left out. The potential has no spins, so magnetic order, its heat capacity and its coupling to the lattice are left out. In ordering F4-1 56% of the rms force at 300 K isn't harmonic, so its values at that temperature and above are rough. No separate long-range electric term is added to the phonons, so the splitting of longitudinal from transverse optical modes is missing at Γ and rough near it. The values are for a perfect crystal, and assume that the phase survives at each temperature.

Further known sources of error: the Lorentzian lines, which overstate the terms between branches.

## Powder patterns and thermal motion of polymorph F4

DFT here is VASP in r²SCAN+rVV10.

The phonons here are calculated in the learned interatomic potential that was used for the structure search.

A powder pattern is how a laboratory would recognise the phase. The lines' places follow from the cell by Bragg's law, λ = 2d sin θ, and their strengths from the structure factor F = Σ f·exp(−2π² g·U·g)·exp(2πi g·r), summed over the atoms. Here g is the reciprocal vector of length 1/d, r an atom's place, U its tensor of mean square displacements, and f its scattering strength. For X-rays f starts at the atomic number and falls with sin θ/λ, and for neutrons it's a fixed length, which doesn't grow with the atomic number. Both come from standard tables for neutral, natural atoms. The wavelength is set to λ = 1.5406 Å (copper Kα₁) throughout.

Polymorph F4 is an ensemble of orderings. Patterns were simulated for ordering F4-1 (C2, 60 atoms) and ordering F4-49 (P1, 60 atoms), which stand for 57% and 42% of its weight at 300 K, each for itself and for any uncalculated orderings that are assigned to it. The drawn pattern is their sum with those weights. Each is a periodic ordering, so disorder within a crystal isn't included.

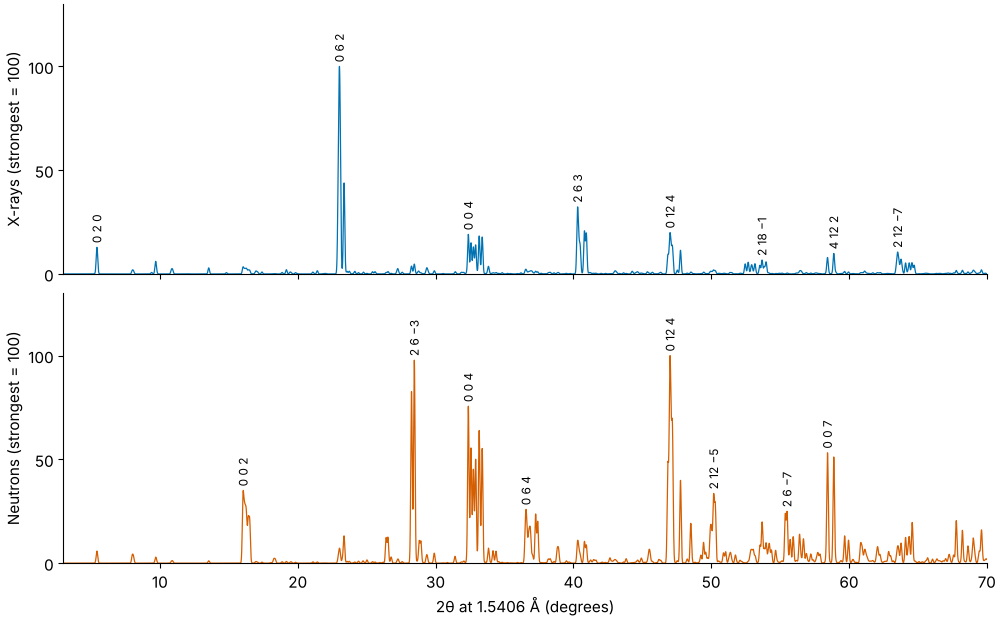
The calculated powder pattern of ordering F4-1 and ordering F4-49, added by their weights as separate crystallites, for X-rays (top) and neutrons (bottom). Lines are given a full width of 0.12°, and some strong peaks are labelled, in the conventional cell of ordering F4-1, by the reflection that adds the most at their top. Every ordering is drawn in its static cell, since not all have an expansion. None has thermal factors, for the same reason.

### Ordering F4-1

DFT's static cell, in C2, has a = 10.727, b = 32.387 and c = 12.281 Å, with α = 90.0°, β = 115.9° and γ = 90.0°. The thermal strain comes from the learned potential's phonons in twelve strained cells. To first order it is the elastic compliance times Σ E·γ/V, where E is a mode's energy with its zero-point part, γ its Grüneisen tensor and V the volume. At 300 K that gives 1.27%, 1.29% and 0.49% along a, b and c. The cell then has a = 10.862, b = 32.805 and c = 12.341 Å, with α = 90.0°, β = 116.1° and γ = 90.0°, which is 2.8% larger in volume. The fractional coordinates are left as DFT's.

#### Thermal motion

An atom of mass m has U = Σ E·e·e*/(m·ω²), averaged over the mesh's wave vectors and summed over the branches, where E is a mode's energy with its zero-point part and e the atom's part of its eigenvector. These come from the learned potential's harmonic phonons, on a mesh of 8×8×4. A finite mesh misses a little of the longest waves' motion. At 300 K the distinct sites have the following, in Å², with B = 8π²U for the mean.

| Element and Wyckoff letter | x | y | z | Least U | Middle | Greatest | Mean U | B |
| --- | --- | --- | --- | --- | --- | --- | --- | --- |
| Cl c | 0.7501 | 0.8739 | 0.4999 | 0.0227 | 0.0355 | 0.0403 | 0.0328 | 2.59 |
| Cl a | 0.0000 | 0.8464 | 0.0000 | 0.0151 | 0.0413 | 0.0501 | 0.0355 | 2.80 |
| Cl a | 0.0000 | 0.7313 | 0.0000 | 0.0151 | 0.0429 | 0.0754 | 0.0445 | 3.51 |
| Cl a | 0.5000 | 0.5692 | 0.0000 | 0.0205 | 0.0420 | 0.0620 | 0.0415 | 3.28 |
| Cl c | 0.2518 | 0.5404 | 0.4987 | 0.0183 | 0.0426 | 0.0570 | 0.0393 | 3.10 |
| Cl c | 0.7501 | 0.7078 | 0.5002 | 0.0117 | 0.0443 | 0.0828 | 0.0463 | 3.65 |
| Cl b | 0.0000 | 0.6251 | 0.5000 | 0.0155 | 0.0500 | 0.0713 | 0.0456 | 3.60 |
| Cl c | 0.3787 | 0.5414 | 0.2553 | 0.0174 | 0.0710 | 0.0773 | 0.0553 | 4.36 |
| Cl b | 0.0000 | 0.9566 | 0.5000 | 0.0254 | 0.0372 | 0.0426 | 0.0351 | 2.77 |
| Cl c | 0.1209 | 0.8725 | 0.7427 | 0.0161 | 0.0514 | 0.0537 | 0.0404 | 3.19 |
| Cl c | 0.3236 | 0.7893 | 0.0004 | 0.0155 | 0.0401 | 0.0530 | 0.0362 | 2.86 |
| Cl b | 0.0000 | 0.7907 | 0.5000 | 0.0166 | 0.0383 | 0.0507 | 0.0352 | 2.78 |
| Cl c | 0.8763 | 0.7081 | 0.2533 | 0.0117 | 0.0890 | 0.1110 | 0.0706 | 5.57 |
| Cl c | 0.1713 | 0.9576 | 0.0001 | 0.0164 | 0.0405 | 0.0582 | 0.0384 | 3.03 |
| Cl c | 0.1754 | 0.6265 | 0.9988 | 0.0166 | 0.0421 | 0.0608 | 0.0398 | 3.14 |
| Cl a | 0.5000 | 0.8987 | 0.0000 | 0.0150 | 0.0403 | 0.0508 | 0.0354 | 2.79 |
| Cl a | 0.5000 | 0.6842 | 0.0000 | 0.0152 | 0.0394 | 0.0650 | 0.0399 | 3.15 |
| Cl a | 0.0000 | 0.5149 | 0.0000 | 0.0202 | 0.0453 | 0.0739 | 0.0465 | 3.67 |
| Cl b | 0.5000 | 0.6252 | 0.5000 | 0.0159 | 0.0392 | 0.0495 | 0.0349 | 2.75 |
| Cl c | 0.8790 | 0.5413 | 0.2602 | 0.0163 | 0.0619 | 0.0651 | 0.0478 | 3.77 |
| Cl b | 0.5000 | 0.9566 | 0.5000 | 0.0221 | 0.0447 | 0.0570 | 0.0413 | 3.26 |
| Cl c | 0.6215 | 0.8725 | 0.7424 | 0.0163 | 0.0577 | 0.0619 | 0.0453 | 3.58 |
| Cl b | 0.5000 | 0.7907 | 0.5000 | 0.0166 | 0.0401 | 0.0506 | 0.0358 | 2.83 |
| Cl c | 0.3767 | 0.7078 | 0.2533 | 0.0116 | 0.0737 | 0.0973 | 0.0609 | 4.81 |
| Ca b | 0.0000 | 0.7077 | 0.5000 | 0.0123 | 0.0126 | 0.0149 | 0.0132 | 1.05 |
| Ca b | 0.5000 | 0.7078 | 0.5000 | 0.0122 | 0.0123 | 0.0150 | 0.0132 | 1.04 |
| Sr c | 0.2488 | 0.8741 | 0.0001 | 0.0147 | 0.0168 | 0.0173 | 0.0162 | 1.28 |
| Cs c | 0.6383 | 0.9574 | 0.2745 | 0.0319 | 0.0376 | 0.0492 | 0.0396 | 3.12 |
| Cs c | 0.6370 | 0.7935 | 0.2735 | 0.0293 | 0.0346 | 0.0433 | 0.0357 | 2.82 |
| Cs c | 0.8627 | 0.7927 | 0.7253 | 0.0293 | 0.0364 | 0.0464 | 0.0374 | 2.95 |
| Cs c | 0.8620 | 0.9579 | 0.7232 | 0.0311 | 0.0379 | 0.0504 | 0.0398 | 3.14 |
| Cs c | 0.6371 | 0.6221 | 0.2750 | 0.0324 | 0.0411 | 0.0515 | 0.0417 | 3.29 |
| Cs c | 0.8626 | 0.6208 | 0.7272 | 0.0321 | 0.0388 | 0.0538 | 0.0416 | 3.28 |
| Eu c | 0.2501 | 0.7077 | 0.0000 | 0.0120 | 0.0171 | 0.0175 | 0.0155 | 1.22 |
| Hg b | 0.5000 | 0.5400 | 0.5000 | 0.0145 | 0.0196 | 0.0236 | 0.0192 | 1.52 |
| Hg b | 0.0000 | 0.8748 | 0.5000 | 0.0151 | 0.0154 | 0.0182 | 0.0162 | 1.28 |
| Hg b | 0.0000 | 0.5400 | 0.5000 | 0.0147 | 0.0198 | 0.0253 | 0.0199 | 1.57 |
| Hg b | 0.5000 | 0.8749 | 0.5000 | 0.0149 | 0.0153 | 0.0199 | 0.0167 | 1.32 |
| Pb c | 0.7489 | 0.5405 | 0.0007 | 0.0158 | 0.0188 | 0.0197 | 0.0181 | 1.43 |

| T (K) | Mean U of Cl | Mean U of Ca | Mean U of Sr | Mean U of Cs | Mean U of Eu | Mean U of Hg | Mean U of Pb |
| --- | --- | --- | --- | --- | --- | --- | --- |
| 0 | 0.0056 | 0.0026 | 0.0021 | 0.0032 | 0.0016 | 0.0016 | 0.0016 |
| 100 | 0.0155 | 0.0052 | 0.0058 | 0.0134 | 0.0054 | 0.0062 | 0.0062 |
| 200 | 0.0295 | 0.0091 | 0.0109 | 0.0263 | 0.0104 | 0.0121 | 0.0121 |
| 300 | 0.0438 | 0.0132 | 0.0162 | 0.0393 | 0.0155 | 0.0180 | 0.0181 |
| 400 | 0.0582 | 0.0174 | 0.0216 | 0.0523 | 0.0206 | 0.0240 | 0.0241 |
| 600 | 0.0870 | 0.0259 | 0.0322 | 0.0784 | 0.0309 | 0.0359 | 0.0361 |
| 900 | 0.1304 | 0.0387 | 0.0483 | 0.1176 | 0.0462 | 0.0539 | 0.0541 |

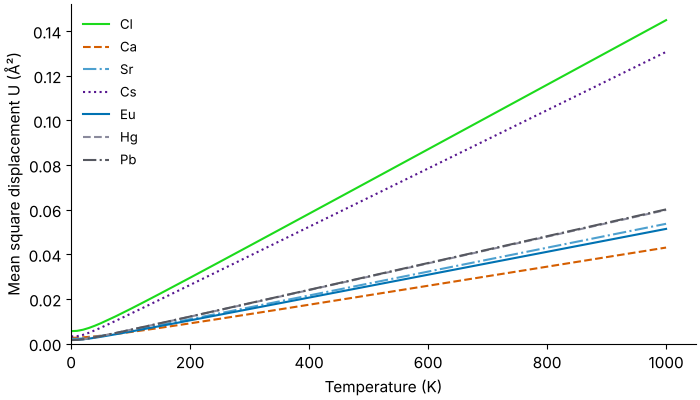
The harmonic mean square displacement along one direction in ordering F4-1, averaged over directions and over each element's atoms. What remains at 0 K is zero-point motion.

#### The strongest X-ray line, worked through

For 2 6 −1, d = 3.8532 Å, so 2θ = 23.06° and sin θ/λ = 0.1298 per Å. Each element's sum is over its atoms in the calculated cell of 60, and holds their phases and thermal factors.

| Element | f (electrons) | Sum, real part | Imaginary part |
| --- | --- | --- | --- |
| Cl | 14.27 | 0.122 | 7.279 |
| Ca | 16.34 | −0.044 | −1.964 |
| Sr | 33.06 | −0.067 | −1.954 |
| Cs | 48.65 | −0.399 | −11.287 |
| Eu | 56.54 | −0.044 | −1.954 |
| Hg | 73.84 | −0.134 | −3.899 |
| Pb | 75.31 | −0.088 | −1.947 |

Adding f times each sum gives |F| = 1087.7 electrons. The line's strength is |F|² times the number of equivalent reflections, 4, times the Lorentz and polarisation factor (1 + cos²2θ)/(sin²θ·cos θ) = 47.2. Neutrons have the same form without the factor 1 + cos²2θ.

#### Lines

From 2θ = 3.1° to 70°, 187 distinct reflections reach 1% of the strongest for X-rays or for neutrons. These are the 150 strongest. Reflections that overlap are listed apart.

| h k l | d (Å) | 2θ (°) | Equivalents | X-ray F (electrons) | X-ray strength (strongest = 100) | Neutron F (fm) | Neutron strength (strongest = 100) |
| --- | --- | --- | --- | --- | --- | --- | --- |
| 0 2 0 | 16.4024 | 5.38 | 2 | 144.5 | 16.9 | 17.2 | 4.7 |
| 0 0 1 | 11.0796 | 7.97 | 2 | 101.5 | 3.8 | 27.3 | 5.4 |
| 0 2 1 | 9.1813 | 9.63 | 4 | 154.6 | 12.0 | 17.7 | 3.1 |
| 0 4 0 | 8.2012 | 10.78 | 2 | 152.4 | 4.7 | 19.8 | 1.6 |
| 0 4 1 | 6.5918 | 13.42 | 4 | 145.5 | 5.4 | 16.2 | 1.4 |
| 0 0 2 | 5.5398 | 15.99 | 2 | 281.7 | 7.1 | 153.6 | 43.4 |
| 0 6 0 | 5.4675 | 16.20 | 2 | 219.8 | 4.2 | 127.1 | 29.0 |
| 2 0 −1 | 5.4312 | 16.31 | 2 | 217.5 | 4.1 | 127.0 | 28.6 |
| 0 2 2 | 5.2485 | 16.88 | 4 | 126.8 | 2.6 | 17.4 | 1.0 |
| 2 2 −1 | 5.1559 | 17.18 | 4 | 124.2 | 2.4 | 16.7 | 0.9 |
| 0 6 1 | 4.9030 | 18.08 | 4 | 47.1 | 0.3 | 31.3 | 2.8 |
| 2 2 −2 | 4.6752 | 18.97 | 4 | 140.8 | 2.5 | 15.7 | 0.6 |
| 2 2 0 | 4.6740 | 18.97 | 4 | 140.6 | 2.5 | 15.6 | 0.6 |
| 2 4 −2 | 4.1921 | 21.18 | 4 | 136.9 | 1.9 | 14.4 | 0.4 |
| 2 4 0 | 4.1913 | 21.18 | 4 | 137.4 | 1.9 | 14.7 | 0.5 |
| 0 6 2 | 3.8914 | 22.83 | 4 | 973.8 | 81.8 | 30.4 | 1.7 |
| 2 0 −3 | 3.8790 | 22.91 | 2 | 978.7 | 41.1 | 32.9 | 1.0 |
| 2 0 1 | 3.8776 | 22.92 | 2 | 977.0 | 40.9 | 32.3 | 1.0 |
| 2 6 −1 | 3.8532 | 23.06 | 4 | 1087.7 | 100.0 | 96.4 | 16.7 |
| 0 0 3 | 3.6932 | 24.08 | 2 | 268.2 | 2.8 | 27.8 | 0.6 |
| 1 9 −1 | 3.4144 | 26.08 | 4 | 108.4 | 0.8 | 77.6 | 8.6 |
| 1 9 0 | 3.4143 | 26.08 | 4 | 109.5 | 0.8 | 78.2 | 8.7 |
| 3 3 −2 | 3.3968 | 26.21 | 4 | 110.0 | 0.8 | 78.7 | 8.7 |
| 3 3 −1 | 3.3965 | 26.22 | 4 | 109.8 | 0.8 | 78.3 | 8.6 |
| 2 8 −1 | 3.2726 | 27.23 | 4 | 175.0 | 1.8 | 29.2 | 1.1 |
| 2 6 −3 | 3.1636 | 28.18 | 4 | 255.6 | 3.6 | 224.1 | 61.6 |
| 2 6 1 | 3.1629 | 28.19 | 4 | 254.0 | 3.6 | 223.5 | 61.2 |
| 1 9 −2 | 3.1302 | 28.49 | 4 | 110.3 | 0.7 | 76.6 | 7.1 |
| 1 9 1 | 3.1299 | 28.50 | 4 | 111.7 | 0.7 | 77.9 | 7.3 |
| 3 3 −3 | 3.1168 | 28.62 | 4 | 109.5 | 0.6 | 77.6 | 7.2 |
| 3 3 0 | 3.1160 | 28.62 | 4 | 110.4 | 0.7 | 77.8 | 7.2 |
| 0 6 3 | 3.0604 | 29.16 | 4 | 240.3 | 3.0 | 48.8 | 2.7 |
| 0 0 4 | 2.7699 | 32.29 | 2 | 1406.1 | 40.9 | 459.1 | 100.0 |
| 0 12 0 | 2.7337 | 32.73 | 2 | 1375.8 | 38.0 | 398.3 | 73.4 |
| 1 9 −3 | 2.7253 | 32.84 | 4 | 96.8 | 0.4 | 73.9 | 5.0 |
| 1 9 2 | 2.7250 | 32.84 | 4 | 97.0 | 0.4 | 73.8 | 5.0 |
| 3 3 −4 | 2.7166 | 32.95 | 4 | 100.2 | 0.4 | 74.8 | 5.1 |
| 3 3 1 | 2.7157 | 32.96 | 4 | 99.4 | 0.4 | 74.7 | 5.1 |
| 4 0 −2 | 2.7156 | 32.96 | 2 | 1378.1 | 37.6 | 398.8 | 72.7 |
| 2 6 −4 | 2.6666 | 33.58 | 4 | 288.2 | 3.2 | 68.9 | 4.2 |
| 2 6 2 | 2.6659 | 33.59 | 4 | 291.3 | 3.2 | 69.8 | 4.3 |
| 0 12 1 | 2.6541 | 33.74 | 4 | 164.2 | 1.0 | 93.7 | 7.7 |
| 4 0 −3 | 2.6378 | 33.96 | 2 | 159.1 | 0.5 | 91.5 | 3.6 |
| 4 0 −1 | 2.6373 | 33.96 | 2 | 164.3 | 0.5 | 92.2 | 3.7 |
| 0 6 4 | 2.4709 | 36.33 | 4 | 289.4 | 2.7 | 135.4 | 14.0 |
| 2 0 −5 | 2.4679 | 36.38 | 2 | 291.0 | 1.4 | 138.3 | 7.3 |
| 2 0 3 | 2.4672 | 36.39 | 2 | 291.2 | 1.4 | 137.5 | 7.2 |
| 0 12 2 | 2.4515 | 36.63 | 4 | 190.5 | 1.1 | 91.5 | 6.3 |
| 2 12 −1 | 2.4419 | 36.78 | 4 | 293.3 | 2.7 | 187.5 | 26.3 |
| 4 0 −4 | 2.4387 | 36.83 | 2 | 187.2 | 0.5 | 94.3 | 3.3 |
| 4 0 0 | 2.4381 | 36.84 | 2 | 187.8 | 0.5 | 93.8 | 3.3 |
| 4 6 −2 | 2.4321 | 36.93 | 4 | 283.4 | 2.5 | 183.5 | 25.0 |
| 1 9 −4 | 2.3344 | 38.54 | 4 | 79.2 | 0.2 | 68.7 | 3.2 |
| 1 9 3 | 2.3341 | 38.54 | 4 | 79.6 | 0.2 | 69.2 | 3.3 |
| 3 3 −5 | 2.3289 | 38.63 | 4 | 82.0 | 0.2 | 69.7 | 3.3 |
| 3 3 2 | 2.3282 | 38.64 | 4 | 82.6 | 0.2 | 70.5 | 3.4 |
| 2 6 −5 | 2.2494 | 40.05 | 4 | 850.2 | 18.6 | 95.5 | 5.8 |
| 2 6 3 | 2.2488 | 40.06 | 4 | 849.8 | 18.6 | 96.2 | 5.9 |
| 2 12 −3 | 2.2346 | 40.33 | 4 | 904.5 | 20.8 | 112.1 | 7.9 |
| 2 12 1 | 2.2343 | 40.33 | 4 | 903.2 | 20.7 | 111.5 | 7.9 |
| 4 6 −4 | 2.2272 | 40.47 | 4 | 905.3 | 20.7 | 111.0 | 7.7 |
| 4 6 0 | 2.2267 | 40.48 | 4 | 904.4 | 20.6 | 111.3 | 7.8 |
| 1 9 −5 | 2.0053 | 45.18 | 4 | 72.8 | 0.1 | 64.0 | 2.1 |
| 1 9 4 | 2.0051 | 45.18 | 4 | 74.2 | 0.1 | 65.1 | 2.2 |
| 3 3 −6 | 2.0019 | 45.26 | 4 | 70.7 | 0.1 | 65.1 | 2.2 |
| 3 3 3 | 2.0013 | 45.28 | 4 | 70.0 | 0.1 | 64.6 | 2.2 |
| 0 12 4 | 1.9457 | 46.64 | 4 | 1068.1 | 20.9 | 356.0 | 62.1 |
| 4 0 −6 | 1.9395 | 46.80 | 2 | 1070.6 | 10.4 | 356.0 | 30.9 |
| 4 0 2 | 1.9388 | 46.82 | 2 | 1066.4 | 10.3 | 354.5 | 30.6 |
| 4 12 −2 | 1.9266 | 47.13 | 4 | 1040.9 | 19.4 | 292.1 | 41.1 |
| 4 12 −3 | 1.8982 | 47.88 | 4 | 196.8 | 0.7 | 151.9 | 10.8 |
| 4 12 −1 | 1.8980 | 47.89 | 4 | 200.7 | 0.7 | 152.5 | 10.9 |
| 3 15 −2 | 1.8654 | 48.78 | 4 | 91.5 | 0.1 | 81.5 | 3.0 |
| 3 15 −1 | 1.8653 | 48.78 | 4 | 89.0 | 0.1 | 79.8 | 2.9 |
| 5 9 −3 | 1.8596 | 48.94 | 4 | 91.6 | 0.1 | 83.0 | 3.1 |
| 5 9 −2 | 1.8595 | 48.94 | 4 | 90.6 | 0.1 | 82.4 | 3.1 |
| 0 0 6 | 1.8466 | 49.31 | 2 | 331.6 | 0.9 | 127.7 | 3.6 |
| 2 12 −5 | 1.8319 | 49.73 | 4 | 331.0 | 1.7 | 186.6 | 15.3 |
| 2 12 3 | 1.8316 | 49.74 | 4 | 331.0 | 1.7 | 185.9 | 15.2 |
| 4 6 −6 | 1.8279 | 49.85 | 4 | 320.4 | 1.6 | 180.4 | 14.3 |
| 4 6 2 | 1.8273 | 49.86 | 4 | 323.4 | 1.6 | 181.6 | 14.4 |
| 3 15 −3 | 1.8147 | 50.23 | 4 | 76.0 | 0.1 | 77.5 | 2.6 |
| 3 15 0 | 1.8146 | 50.24 | 4 | 76.0 | 0.1 | 77.6 | 2.6 |
| 5 9 −4 | 1.8094 | 50.39 | 4 | 80.8 | 0.1 | 79.7 | 2.7 |
| 5 9 −1 | 1.8092 | 50.40 | 4 | 81.0 | 0.1 | 80.7 | 2.8 |
| 0 18 1 | 1.7983 | 50.73 | 4 | 39.2 | 0.0 | 93.9 | 3.8 |
| 6 0 −4 | 1.7868 | 51.07 | 2 | 39.2 | 0.0 | 94.2 | 1.9 |
| 6 0 −2 | 1.7866 | 51.08 | 2 | 33.2 | 0.0 | 93.2 | 1.8 |
| 0 6 6 | 1.7495 | 52.25 | 4 | 591.2 | 4.9 | 10.5 | 0.0 |
| 2 0 −7 | 1.7485 | 52.28 | 2 | 598.8 | 2.5 | 16.9 | 0.1 |
| 2 0 5 | 1.7481 | 52.29 | 2 | 596.0 | 2.5 | 15.6 | 0.0 |
| 0 18 2 | 1.7312 | 52.84 | 4 | 627.0 | 5.4 | 30.1 | 0.4 |
| 2 18 −1 | 1.7278 | 52.95 | 4 | 804.2 | 8.9 | 133.9 | 7.1 |
| 3 15 −4 | 1.7246 | 53.06 | 4 | 75.1 | 0.1 | 75.2 | 2.2 |
| 3 15 1 | 1.7244 | 53.07 | 4 | 75.2 | 0.1 | 75.2 | 2.2 |
| 0 12 5 | 1.7214 | 53.16 | 4 | 319.4 | 1.4 | 119.1 | 5.6 |
| 6 0 −5 | 1.7210 | 53.18 | 2 | 636.0 | 2.8 | 27.0 | 0.1 |
| 6 0 −1 | 1.7207 | 53.19 | 2 | 633.9 | 2.7 | 27.4 | 0.1 |
| 5 9 −5 | 1.7201 | 53.21 | 4 | 76.9 | 0.1 | 78.1 | 2.4 |
| 5 9 0 | 1.7197 | 53.22 | 4 | 75.8 | 0.1 | 76.3 | 2.3 |
| 6 6 −3 | 1.7186 | 53.26 | 4 | 807.3 | 8.8 | 132.7 | 6.9 |
| 4 0 −7 | 1.7172 | 53.31 | 2 | 319.6 | 0.7 | 118.2 | 2.7 |
| 4 0 3 | 1.7166 | 53.33 | 2 | 322.8 | 0.7 | 119.4 | 2.8 |
| 4 12 −5 | 1.7083 | 53.60 | 4 | 41.7 | 0.0 | 100.7 | 3.9 |
| 4 12 1 | 1.7080 | 53.62 | 4 | 44.3 | 0.0 | 101.0 | 4.0 |
| 2 18 −2 | 1.7072 | 53.64 | 4 | 55.3 | 0.0 | 84.5 | 2.8 |
| 2 18 0 | 1.7071 | 53.64 | 4 | 53.9 | 0.0 | 84.6 | 2.8 |
| 6 6 −4 | 1.6984 | 53.94 | 4 | 57.4 | 0.0 | 85.7 | 2.8 |
| 6 6 −2 | 1.6982 | 53.95 | 4 | 52.2 | 0.0 | 85.1 | 2.8 |
| 2 6 −7 | 1.6654 | 55.10 | 4 | 39.7 | 0.0 | 152.8 | 8.7 |
| 2 6 5 | 1.6651 | 55.11 | 4 | 42.2 | 0.0 | 151.4 | 8.5 |
| 2 18 −3 | 1.6495 | 55.68 | 4 | 5.8 | 0.0 | 100.2 | 3.7 |
| 2 18 1 | 1.6494 | 55.68 | 4 | 6.7 | 0.0 | 99.7 | 3.6 |
| 6 6 −5 | 1.6416 | 55.97 | 4 | 2.0 | 0.0 | 98.2 | 3.5 |
| 6 6 −1 | 1.6413 | 55.98 | 4 | 1.4 | 0.0 | 97.7 | 3.5 |
| 0 18 3 | 1.6343 | 56.24 | 4 | 213.0 | 0.5 | 103.2 | 3.8 |
| 6 0 −6 | 1.6258 | 56.56 | 2 | 214.5 | 0.3 | 104.3 | 1.9 |
| 6 0 0 | 1.6254 | 56.58 | 2 | 219.3 | 0.3 | 105.3 | 2.0 |
| 3 15 2 | 1.6112 | 57.12 | 4 | 78.0 | 0.1 | 73.3 | 1.9 |
| 5 9 −6 | 1.6078 | 57.25 | 4 | 75.9 | 0.1 | 73.9 | 1.9 |
| 5 9 1 | 1.6074 | 57.27 | 4 | 75.8 | 0.1 | 73.8 | 1.9 |
| 4 12 −6 | 1.5818 | 58.28 | 4 | 843.4 | 7.9 | 263.7 | 23.7 |
| 4 12 2 | 1.5814 | 58.30 | 4 | 840.1 | 7.8 | 262.3 | 23.4 |
| 2 18 −4 | 1.5651 | 58.97 | 4 | 241.1 | 0.6 | 115.6 | 4.5 |
| 2 18 2 | 1.5649 | 58.97 | 4 | 243.0 | 0.6 | 116.3 | 4.5 |
| 6 6 −6 | 1.5584 | 59.25 | 4 | 245.0 | 0.6 | 117.3 | 4.6 |
| 6 6 0 | 1.5580 | 59.26 | 4 | 249.5 | 0.7 | 118.0 | 4.6 |
| 0 12 6 | 1.5302 | 60.45 | 4 | 270.1 | 0.7 | 83.4 | 2.2 |
| 4 18 −2 | 1.5133 | 61.20 | 4 | 175.3 | 0.3 | 82.1 | 2.1 |
| 6 12 −3 | 1.5094 | 61.37 | 4 | 168.3 | 0.3 | 80.4 | 2.0 |
| 2 12 −7 | 1.4730 | 63.06 | 4 | 579.2 | 3.1 | 78.0 | 1.8 |
| 2 12 5 | 1.4728 | 63.07 | 4 | 576.7 | 3.1 | 76.7 | 1.8 |
| 4 6 −8 | 1.4710 | 63.16 | 4 | 576.5 | 3.1 | 73.9 | 1.6 |
| 4 6 4 | 1.4705 | 63.18 | 4 | 574.8 | 3.0 | 74.8 | 1.7 |
| 2 18 −5 | 1.4661 | 63.39 | 4 | 662.5 | 4.0 | 124.8 | 4.7 |
| 2 18 3 | 1.4659 | 63.40 | 4 | 662.2 | 4.0 | 125.4 | 4.7 |
| 2 6 −8 | 1.4642 | 63.48 | 4 | 334.6 | 1.0 | 87.3 | 2.3 |
| 2 6 6 | 1.4640 | 63.49 | 4 | 336.2 | 1.0 | 88.4 | 2.3 |
| 6 6 −7 | 1.4606 | 63.66 | 4 | 665.7 | 4.0 | 124.6 | 4.6 |
| 6 6 1 | 1.4601 | 63.68 | 4 | 663.0 | 4.0 | 124.6 | 4.6 |
| 4 18 −4 | 1.4599 | 63.69 | 4 | 610.3 | 3.4 | 42.4 | 0.5 |
| 4 18 0 | 1.4597 | 63.70 | 4 | 609.7 | 3.4 | 42.8 | 0.5 |
| 6 12 −5 | 1.4564 | 63.86 | 4 | 615.4 | 3.4 | 45.3 | 0.6 |
| 6 12 −1 | 1.4562 | 63.87 | 4 | 613.6 | 3.4 | 44.9 | 0.6 |
| 4 12 −7 | 1.4541 | 63.98 | 4 | 311.5 | 0.9 | 159.9 | 7.6 |
| 4 12 3 | 1.4537 | 63.99 | 4 | 314.0 | 0.9 | 160.9 | 7.7 |
| 0 0 8 | 1.3850 | 67.59 | 2 | 716.0 | 2.0 | 327.3 | 14.7 |
| 0 24 0 | 1.3669 | 68.60 | 2 | 796.4 | 2.5 | 288.3 | 11.2 |
| 8 0 −4 | 1.3578 | 69.13 | 2 | 798.9 | 2.4 | 284.4 | 10.8 |
| 0 24 1 | 1.3566 | 69.20 | 4 | 96.4 | 0.1 | 82.3 | 1.8 |

### Ordering F4-49

DFT's static cell, in P1, has a = 10.988, b = 12.232 and c = 17.216 Å, with α = 81.8°, β = 71.4° and γ = 63.3°. No thermal expansion could be calculated for it, so that cell is used, and a warm sample's lines would shift.

Its harmonic phonons in the learned potential aren't all real as interpolated, so no thermal factors are applied, and the lines at high angles are too strong.

#### The strongest X-ray line, worked through

For 4 2 2, d = 2.7469 Å, so 2θ = 32.57° and sin θ/λ = 0.1820 per Å. Each element's sum is over its atoms in the calculated cell of 60, and holds their phases.

| Element | f (electrons) | Sum, real part | Imaginary part |
| --- | --- | --- | --- |
| Cs | 45.11 | 11.841 | 0.126 |
| Ca | 14.80 | 2.000 | 0.027 |
| Sr | 30.77 | 2.000 | 0.015 |
| Pb | 70.96 | 2.000 | 0.027 |
| Hg | 69.55 | 3.999 | 0.080 |
| Cl | 12.55 | 35.709 | 0.254 |
| Eu | 53.07 | 2.000 | 0.009 |

Adding f times each sum gives |F| = 1599.6 electrons. The line's strength is |F|² times the number of equivalent reflections, 2, times the Lorentz and polarisation factor (1 + cos²2θ)/(sin²θ·cos θ) = 22.7. Neutrons have the same form without the factor 1 + cos²2θ.

#### Lines

From 2θ = 3.1° to 70°, 287 distinct reflections reach 1% of the strongest for X-rays or for neutrons. These are the 150 strongest. Reflections that overlap are listed apart.

| h k l | d (Å) | 2θ (°) | Equivalents | X-ray F (electrons) | X-ray strength (strongest = 100) | Neutron F (fm) | Neutron strength (strongest = 100) |
| --- | --- | --- | --- | --- | --- | --- | --- |
| 0 0 1 | 16.3164 | 5.41 | 2 | 176.9 | 48.3 | 21.8 | 6.1 |
| 0 1 0 | 10.9310 | 8.08 | 2 | 112.6 | 8.7 | 29.9 | 5.1 |
| 0 1 −1 | 9.0847 | 9.73 | 2 | 110.2 | 5.8 | 14.7 | 0.9 |
| 0 1 1 | 9.0781 | 9.74 | 2 | 116.3 | 6.4 | 19.5 | 1.5 |
| 0 0 2 | 8.1582 | 10.84 | 2 | 174.1 | 11.6 | 20.4 | 1.3 |
| 0 1 2 | 6.5356 | 13.54 | 2 | 109.8 | 2.9 | 9.3 | 0.2 |
| 2 1 1 | 5.4938 | 16.12 | 2 | 260.3 | 11.5 | 157.2 | 36.3 |
| 0 2 0 | 5.4655 | 16.20 | 2 | 258.6 | 11.3 | 148.5 | 32.1 |
| 0 0 3 | 5.4388 | 16.28 | 2 | 252.5 | 10.6 | 149.3 | 32.1 |
| 2 1 0 | 5.2068 | 17.02 | 2 | 127.4 | 2.5 | 15.8 | 0.3 |
| 2 1 2 | 5.2064 | 17.02 | 2 | 129.1 | 2.5 | 16.7 | 0.4 |
| 0 2 −1 | 5.1837 | 17.09 | 2 | 136.6 | 2.8 | 15.9 | 0.3 |
| 0 2 1 | 5.1813 | 17.10 | 2 | 124.1 | 2.3 | 14.0 | 0.3 |
| 2 −1 1 | 3.8755 | 22.93 | 2 | 1039.1 | 88.9 | 47.4 | 1.7 |
| 2 3 1 | 3.8738 | 22.94 | 2 | 1036.4 | 88.4 | 45.6 | 1.5 |
| 2 1 −2 | 3.8654 | 22.99 | 2 | 1048.0 | 89.9 | 50.1 | 1.8 |
| 2 1 4 | 3.8648 | 22.99 | 2 | 1048.0 | 89.9 | 50.1 | 1.8 |
| 0 2 −3 | 3.8567 | 23.04 | 2 | 1070.7 | 93.4 | 72.8 | 3.9 |
| 0 2 3 | 3.8537 | 23.06 | 2 | 1065.3 | 92.3 | 72.8 | 3.9 |
| 0 1 −4 | 3.8226 | 23.25 | 2 | 138.0 | 1.5 | 62.2 | 2.8 |
| 2 −1 0 | 3.7702 | 23.58 | 2 | 183.2 | 2.6 | 24.3 | 0.4 |
| 2 3 2 | 3.7685 | 23.59 | 2 | 185.1 | 2.7 | 22.8 | 0.4 |
| 0 3 1 | 3.5555 | 25.02 | 2 | 156.6 | 1.7 | 63.2 | 2.5 |
| 0 3 2 | 3.3260 | 26.78 | 2 | 179.7 | 1.9 | 81.7 | 3.7 |
| 2 1 −3 | 3.2753 | 27.21 | 2 | 258.3 | 3.8 | 33.9 | 0.6 |
| 2 1 5 | 3.2748 | 27.21 | 2 | 261.1 | 3.9 | 34.9 | 0.6 |
| 0 2 −4 | 3.2702 | 27.25 | 2 | 204.5 | 2.4 | 19.7 | 0.2 |
| 0 2 4 | 3.2678 | 27.27 | 2 | 297.7 | 5.1 | 41.7 | 0.9 |
| 2 −1 4 | 3.1569 | 28.25 | 2 | 349.6 | 6.5 | 278.3 | 38.4 |
| 2 3 −2 | 3.1562 | 28.25 | 2 | 348.2 | 6.4 | 277.3 | 38.1 |
| −2 1 2 | 3.1555 | 28.26 | 2 | 347.8 | 6.4 | 276.2 | 37.8 |
| 2 3 4 | 3.1543 | 28.27 | 2 | 344.7 | 6.3 | 274.2 | 37.2 |
| 0 1 −5 | 3.1276 | 28.52 | 2 | 197.2 | 2.0 | 69.5 | 2.4 |
| 2 −2 1 | 3.0371 | 29.38 | 2 | 219.1 | 2.3 | 40.8 | 0.8 |
| 2 4 1 | 3.0359 | 29.40 | 2 | 219.1 | 2.3 | 42.7 | 0.8 |
| 2 −2 0 | 2.9855 | 29.90 | 2 | 226.4 | 2.4 | 89.4 | 3.6 |
| 2 4 2 | 2.9843 | 29.92 | 2 | 219.0 | 2.3 | 86.2 | 3.3 |
| 4 2 2 | 2.7469 | 32.57 | 2 | 1599.6 | 100.0 | 513.6 | 100.0 |
| 0 4 0 | 2.7328 | 32.74 | 2 | 1481.9 | 84.8 | 463.7 | 80.7 |
| 0 0 6 | 2.7194 | 32.91 | 2 | 1510.2 | 87.2 | 472.4 | 83.0 |
| 2 2 −4 | 2.7180 | 32.93 | 2 | 178.4 | 1.2 | 78.5 | 2.3 |
| 2 0 6 | 2.7180 | 32.93 | 2 | 174.0 | 1.2 | 77.8 | 2.2 |
| 4 0 2 | 2.4548 | 36.58 | 2 | 226.5 | 1.6 | 148.8 | 6.8 |
| 4 4 2 | 2.4539 | 36.59 | 2 | 222.3 | 1.5 | 145.1 | 6.4 |
| 4 2 −1 | 2.4521 | 36.62 | 2 | 222.3 | 1.5 | 150.4 | 6.9 |
| 4 2 5 | 2.4518 | 36.62 | 2 | 224.5 | 1.5 | 152.1 | 7.1 |
| 2 −3 1 | 2.4472 | 36.69 | 2 | 232.1 | 1.6 | 128.2 | 5.0 |
| 2 5 1 | 2.4463 | 36.71 | 2 | 230.5 | 1.6 | 126.6 | 4.9 |
| 0 4 −3 | 2.4426 | 36.77 | 2 | 314.6 | 3.0 | 190.8 | 11.0 |
| 0 4 3 | 2.4411 | 36.79 | 2 | 302.2 | 2.7 | 182.2 | 10.1 |
| 2 1 −5 | 2.4373 | 36.85 | 2 | 212.1 | 1.3 | 131.0 | 5.2 |
| 2 1 7 | 2.4370 | 36.85 | 2 | 209.3 | 1.3 | 128.8 | 5.0 |
| 0 2 −6 | 2.4354 | 36.88 | 2 | 277.0 | 2.3 | 174.8 | 9.2 |
| 0 2 6 | 2.4339 | 36.90 | 2 | 279.9 | 2.3 | 179.2 | 9.7 |
| 0 0 7 | 2.3309 | 38.59 | 2 | 366.7 | 3.6 | 72.6 | 1.5 |
| 4 0 5 | 2.2376 | 40.27 | 2 | 950.8 | 22.2 | 73.1 | 1.4 |
| 4 0 −1 | 2.2373 | 40.28 | 2 | 943.1 | 21.8 | 70.8 | 1.3 |
| 4 4 −1 | 2.2372 | 40.28 | 2 | 951.3 | 22.2 | 73.0 | 1.4 |
| 4 4 5 | 2.2364 | 40.30 | 2 | 949.0 | 22.1 | 75.6 | 1.5 |
| 2 −3 4 | 2.2322 | 40.37 | 2 | 929.0 | 21.0 | 82.9 | 1.8 |
| 2 5 −2 | 2.2317 | 40.38 | 2 | 932.0 | 21.2 | 84.9 | 1.8 |
| −2 3 2 | 2.2312 | 40.39 | 2 | 913.3 | 20.3 | 79.0 | 1.6 |
| 2 5 4 | 2.2304 | 40.41 | 2 | 916.1 | 20.4 | 81.0 | 1.7 |
| 2 −1 7 | 2.2265 | 40.48 | 2 | 930.3 | 21.0 | 73.7 | 1.4 |
| 2 3 −5 | 2.2264 | 40.48 | 2 | 930.4 | 21.0 | 73.5 | 1.4 |
| −2 1 5 | 2.2256 | 40.50 | 2 | 928.9 | 20.9 | 80.0 | 1.6 |
| 2 3 7 | 2.2250 | 40.51 | 2 | 924.8 | 20.7 | 76.6 | 1.5 |
| 0 5 0 | 2.1862 | 41.26 | 2 | 352.5 | 2.9 | 100.7 | 2.5 |
| 4 −2 2 | 1.9378 | 46.85 | 2 | 1302.9 | 29.6 | 462.3 | 42.2 |
| 4 6 2 | 1.9369 | 46.87 | 2 | 1299.7 | 29.5 | 459.2 | 41.6 |
| 4 2 −4 | 1.9327 | 46.98 | 2 | 1326.7 | 30.5 | 469.6 | 43.3 |
| 4 2 8 | 1.9324 | 46.98 | 2 | 1325.1 | 30.5 | 468.1 | 43.0 |
| 0 4 −6 | 1.9284 | 47.09 | 2 | 1248.8 | 26.9 | 429.9 | 36.1 |
| 0 4 6 | 1.9269 | 47.13 | 2 | 1208.9 | 25.2 | 411.8 | 33.1 |
| 0 5 4 | 1.9263 | 47.14 | 2 | 108.5 | 0.2 | 108.8 | 2.3 |
| −2 2 6 | 1.8486 | 49.25 | 2 | 227.6 | 0.8 | 124.9 | 2.8 |
| 2 4 8 | 1.8482 | 49.26 | 2 | 223.0 | 0.8 | 121.9 | 2.7 |
| 6 3 3 | 1.8313 | 49.75 | 2 | 208.7 | 0.7 | 156.3 | 4.4 |
| 4 −2 5 | 1.8256 | 49.91 | 2 | 286.2 | 1.2 | 190.4 | 6.4 |
| −4 2 1 | 1.8251 | 49.93 | 2 | 273.7 | 1.1 | 180.2 | 5.8 |
| 4 6 −1 | 1.8250 | 49.93 | 2 | 289.6 | 1.3 | 193.4 | 6.6 |
| 4 6 5 | 1.8243 | 49.95 | 2 | 281.1 | 1.2 | 186.8 | 6.2 |
| 4 0 8 | 1.8224 | 50.01 | 2 | 253.8 | 1.0 | 174.8 | 5.4 |
| 4 4 −4 | 1.8223 | 50.01 | 2 | 250.3 | 0.9 | 171.5 | 5.2 |
| 4 0 −4 | 1.8220 | 50.02 | 2 | 256.4 | 1.0 | 179.6 | 5.7 |
| 4 4 8 | 1.8214 | 50.04 | 2 | 252.4 | 1.0 | 175.5 | 5.4 |
| 0 3 8 | 1.7791 | 51.31 | 2 | 182.9 | 0.5 | 126.0 | 2.7 |
| 0 4 7 | 1.7727 | 51.51 | 2 | 397.8 | 2.2 | 85.6 | 1.2 |
| 6 1 3 | 1.7366 | 52.66 | 2 | 846.9 | 9.6 | 45.8 | 0.3 |
| 6 5 3 | 1.7362 | 52.68 | 2 | 841.5 | 9.5 | 40.3 | 0.3 |
| 6 3 0 | 1.7356 | 52.70 | 2 | 858.7 | 9.9 | 53.4 | 0.5 |
| 6 3 6 | 1.7355 | 52.70 | 2 | 858.8 | 9.9 | 53.4 | 0.5 |
| 2 −5 1 | 1.7295 | 52.90 | 2 | 701.5 | 6.5 | 15.1 | 0.0 |
| 2 7 1 | 1.7290 | 52.91 | 2 | 700.0 | 6.5 | 17.3 | 0.0 |
| 0 6 −3 | 1.7279 | 52.95 | 2 | 832.0 | 9.1 | 113.2 | 2.1 |
| 0 6 3 | 1.7271 | 52.98 | 2 | 824.4 | 9.0 | 118.0 | 2.2 |
| 2 −4 6 | 1.7252 | 53.04 | 2 | 203.7 | 0.5 | 139.5 | 3.1 |
| 2 6 −4 | 1.7249 | 53.05 | 2 | 205.7 | 0.6 | 136.6 | 3.0 |
| 2 1 −8 | 1.7217 | 53.16 | 2 | 747.4 | 7.3 | 19.2 | 0.1 |
| 2 1 10 | 1.7215 | 53.16 | 2 | 747.8 | 7.3 | 18.5 | 0.1 |
| 0 2 −9 | 1.7211 | 53.17 | 2 | 865.5 | 9.8 | 116.3 | 2.2 |
| 0 2 9 | 1.7203 | 53.20 | 2 | 849.9 | 9.4 | 114.9 | 2.1 |
| −2 2 7 | 1.6927 | 54.14 | 2 | 239.1 | 0.7 | 134.4 | 2.8 |
| 2 4 9 | 1.6924 | 54.15 | 2 | 235.7 | 0.7 | 132.8 | 2.7 |
| 6 1 6 | 1.6544 | 55.50 | 2 | 211.7 | 0.5 | 272.7 | 11.1 |
| 6 1 0 | 1.6543 | 55.50 | 2 | 211.7 | 0.5 | 271.3 | 11.0 |
| 6 5 0 | 1.6541 | 55.51 | 2 | 208.6 | 0.5 | 269.6 | 10.8 |
| 6 5 6 | 1.6538 | 55.52 | 2 | 205.0 | 0.5 | 265.5 | 10.5 |
| 2 −5 4 | 1.6485 | 55.72 | 2 | 62.9 | 0.0 | 195.0 | 5.6 |
| 2 7 −2 | 1.6481 | 55.73 | 2 | 62.5 | 0.0 | 195.0 | 5.6 |
| −2 5 2 | 1.6478 | 55.74 | 2 | 64.2 | 0.0 | 184.0 | 5.0 |
| 2 7 4 | 1.6474 | 55.76 | 2 | 59.9 | 0.0 | 183.0 | 5.0 |
| 2 −1 10 | 1.6424 | 55.94 | 2 | 113.0 | 0.1 | 204.1 | 6.1 |
| 2 3 −8 | 1.6424 | 55.94 | 2 | 113.2 | 0.1 | 203.7 | 6.1 |
| −2 1 8 | 1.6419 | 55.96 | 2 | 113.7 | 0.2 | 199.1 | 5.8 |
| 2 3 10 | 1.6416 | 55.97 | 2 | 110.2 | 0.1 | 196.4 | 5.7 |
| 4 −2 8 | 1.5784 | 58.42 | 2 | 1139.6 | 13.7 | 428.1 | 25.2 |
| 4 6 −4 | 1.5781 | 58.43 | 2 | 1138.4 | 13.7 | 426.4 | 25.0 |
| −4 2 4 | 1.5778 | 58.45 | 2 | 1104.5 | 12.9 | 411.5 | 23.3 |
| 4 6 8 | 1.5772 | 58.47 | 2 | 1099.8 | 12.8 | 406.4 | 22.7 |
| 6 3 −3 | 1.5191 | 60.94 | 2 | 188.9 | 0.3 | 132.3 | 2.3 |
| 0 4 −9 | 1.5113 | 61.29 | 2 | 250.3 | 0.6 | 143.0 | 2.6 |
| 2 −6 0 | 1.4958 | 61.99 | 2 | 271.1 | 0.7 | 139.7 | 2.5 |
| 6 −1 6 | 1.4654 | 63.42 | 2 | 790.4 | 5.5 | 82.8 | 0.8 |
| 6 −1 0 | 1.4652 | 63.43 | 2 | 777.2 | 5.3 | 79.1 | 0.8 |
| 6 7 0 | 1.4650 | 63.45 | 2 | 797.4 | 5.6 | 89.1 | 1.0 |
| 6 7 6 | 1.4646 | 63.47 | 2 | 783.7 | 5.4 | 85.0 | 0.9 |
| 6 1 9 | 1.4637 | 63.51 | 2 | 789.6 | 5.5 | 70.8 | 0.6 |
| 6 5 −3 | 1.4636 | 63.51 | 2 | 789.8 | 5.5 | 70.1 | 0.6 |
| 6 1 −3 | 1.4636 | 63.51 | 2 | 790.2 | 5.5 | 79.9 | 0.8 |
| 6 5 9 | 1.4631 | 63.54 | 2 | 780.9 | 5.4 | 69.9 | 0.6 |
| 4 −4 5 | 1.4628 | 63.55 | 2 | 774.0 | 5.3 | 113.8 | 1.6 |
| −4 4 1 | 1.4624 | 63.57 | 2 | 765.3 | 5.1 | 116.9 | 1.7 |
| 4 8 −1 | 1.4624 | 63.57 | 2 | 772.4 | 5.2 | 111.6 | 1.5 |
| 4 8 5 | 1.4618 | 63.60 | 2 | 766.2 | 5.1 | 118.5 | 1.7 |
| 2 −5 7 | 1.4598 | 63.70 | 2 | 665.1 | 3.9 | 17.5 | 0.0 |
| 2 7 −5 | 1.4596 | 63.71 | 2 | 665.6 | 3.9 | 15.1 | 0.0 |
| −2 5 5 | 1.4589 | 63.74 | 2 | 653.5 | 3.7 | 23.8 | 0.1 |
| 2 7 7 | 1.4585 | 63.76 | 2 | 650.8 | 3.7 | 23.8 | 0.1 |
| 4 0 11 | 1.4585 | 63.76 | 2 | 806.4 | 5.7 | 118.3 | 1.7 |
| 4 4 −7 | 1.4585 | 63.76 | 2 | 803.6 | 5.6 | 114.6 | 1.6 |
| 4 0 −7 | 1.4582 | 63.78 | 2 | 786.2 | 5.4 | 110.8 | 1.5 |
| 4 4 11 | 1.4578 | 63.79 | 2 | 794.6 | 5.5 | 120.0 | 1.7 |
| 2 −3 10 | 1.4572 | 63.83 | 2 | 704.3 | 4.3 | 31.1 | 0.1 |
| 2 5 −8 | 1.4571 | 63.83 | 2 | 706.6 | 4.3 | 33.0 | 0.1 |
| −2 3 8 | 1.4563 | 63.87 | 2 | 667.2 | 3.9 | 36.4 | 0.2 |
| 2 5 10 | 1.4560 | 63.88 | 2 | 669.7 | 3.9 | 35.8 | 0.2 |
| 8 4 4 | 1.3734 | 68.23 | 2 | 1182.9 | 10.5 | 502.9 | 27.8 |
| 0 8 0 | 1.3664 | 68.63 | 2 | 906.3 | 6.1 | 357.5 | 13.9 |
| 0 0 12 | 1.3597 | 69.02 | 2 | 966.4 | 6.9 | 367.5 | 14.6 |

### Limits

As a test, six supercells were drawn from the harmonic phonons' own distribution of displacements, with zero-point motion. This is the rms force that the harmonic constants miss in them, as a share of the whole, at the first of 100, 300 and 600 K where it passes 40%. The test's supercell is smaller than the phonons', and has harmonic constants of its own. A large share need not shift an element's mean frequency much.

| T (K) | All atoms of ordering F4-1 | Cl | Ca | Sr | Cs | Eu | Hg | Pb |
| --- | --- | --- | --- | --- | --- | --- | --- | --- |
| 300 | 56% | 54% | 32% | 29% | 75% | 29% | 60% | 37% |

Texture, absorption, anomalous scattering and diffuse scattering are left out. No thermal factors or expansion could be calculated for ordering F4-49, since too many of its interpolated phonons in the learned potential are imaginary. Each ordering is periodic, so lines that come only from its order would be weaker, broader or absent in a disordered sample. The neutron pattern is the nuclei's alone, with no magnetic lines. Neutrons are strongly absorbed by natural Eu and Hg, and that absorption is left out. In ordering F4-1 56% of the rms force at 300 K isn't harmonic, so its values at that temperature and above are rough. No separate long-range electric term is added to the phonons, so the splitting of longitudinal from transverse optical modes is missing at Γ and rough near it.

DFT did not finish relaxing ordering F4-1, so its peaks' angles, and their shifts in the learned potential's cell, are for a cell that isn't at DFT's minimum.

## Local structure and the atoms' vibrations of polymorph F4

The phonons here are calculated in the learned interatomic potential that was used for the structure search.

Total scattering and X-ray absorption fine structure see distances between atoms, blurred by vibration. Neighbours tend to move together, so the blur is less than their separate motions would give. For two atoms joined by the unit vector d, the mean square relative displacement is σ² = d·U₁·d + d·U₂·d − 2⟨(d·u₁)(d·u₂)⟩, where U is an atom's own mean square displacement and the last term is summed over all the phonons with their phases.

Polymorph F4 is an ensemble of orderings, and the values are those of ordering F4-1 (C2, 60 atoms) alone. It stands for 57% of the weight at 300 K, which is its own and that of any other orderings that weren't calculated and are assigned to it. It is periodic, so disorder among the sites isn't included.

### Ordering F4-1

The phonons are the learned potential's, from a supercell of 1260 atoms and a mesh of 8×8×4 wave vectors. Distances are those of its static structure, with no thermal expansion.

#### Near contacts

Each row is a set of contacts that symmetry makes equal, in the first shell of its two elements. Two elements are listed if their shortest distance is within 1.25 times the larger of their nearest-neighbour distances. A shell ends at the widest gap in their distances that begins within 1.35 times the shortest. σ² is in Å². The last column is the share of the two atoms' separate motion at 300 K that their moving together removes.

| Pair | Length (Å) | In the primitive cell | σ² at 20 K | σ² at 100 K | σ² at 200 K | σ² at 300 K | σ² at 450 K | σ² at 600 K | Correlation |
| --- | --- | --- | --- | --- | --- | --- | --- | --- | --- |
| Ca–Cl | 2.668 | 2 | 0.0034 | 0.0038 | 0.0051 | 0.0069 | 0.0098 | 0.0127 | 72% |
| Ca–Cl | 2.671 | 2 | 0.0035 | 0.0038 | 0.0052 | 0.0070 | 0.0099 | 0.0129 | 71% |
| Ca–Cl | 2.683 | 2 | 0.0035 | 0.0040 | 0.0054 | 0.0073 | 0.0104 | 0.0136 | 69% |
| Ca–Cl | 2.687 | 2 | 0.0036 | 0.0040 | 0.0055 | 0.0074 | 0.0105 | 0.0137 | 69% |
| Ca–Cl | 2.688 | 1 | 0.0038 | 0.0043 | 0.0060 | 0.0082 | 0.0117 | 0.0153 | 73% |
| Ca–Cl | 2.694 | 1 | 0.0039 | 0.0044 | 0.0062 | 0.0084 | 0.0120 | 0.0158 | 73% |
| Ca–Cl | 2.713 | 1 | 0.0040 | 0.0048 | 0.0070 | 0.0096 | 0.0139 | 0.0182 | 69% |
| Ca–Cl | 2.716 | 1 | 0.0041 | 0.0048 | 0.0070 | 0.0097 | 0.0140 | 0.0184 | 69% |
| Sr–Cl | 2.809 | 2 | 0.0031 | 0.0036 | 0.0052 | 0.0072 | 0.0104 | 0.0137 | 79% |
| Sr–Cl | 2.810 | 2 | 0.0031 | 0.0036 | 0.0052 | 0.0072 | 0.0104 | 0.0137 | 79% |
| Sr–Cl | 2.814 | 2 | 0.0031 | 0.0037 | 0.0054 | 0.0074 | 0.0107 | 0.0141 | 79% |
| Sr–Cl | 2.829 | 2 | 0.0033 | 0.0039 | 0.0058 | 0.0081 | 0.0117 | 0.0154 | 77% |
| Sr–Cl | 2.860 | 2 | 0.0035 | 0.0044 | 0.0068 | 0.0096 | 0.0139 | 0.0183 | 69% |
| Sr–Cl | 2.861 | 2 | 0.0035 | 0.0044 | 0.0068 | 0.0095 | 0.0138 | 0.0183 | 69% |
| Cs–Cl | 3.500 | 2 | 0.0073 | 0.0151 | 0.0281 | 0.0416 | 0.0620 | 0.0825 | 55% |
| Cs–Cl | 3.501 | 2 | 0.0071 | 0.0138 | 0.0256 | 0.0378 | 0.0563 | 0.0749 | 51% |
| Cs–Cl | 3.506 | 2 | 0.0072 | 0.0141 | 0.0261 | 0.0386 | 0.0575 | 0.0764 | 52% |
| Cs–Cl | 3.516 | 2 | 0.0077 | 0.0160 | 0.0299 | 0.0442 | 0.0660 | 0.0878 | 52% |
| Cs–Cl | 3.518 | 2 | 0.0076 | 0.0156 | 0.0291 | 0.0431 | 0.0642 | 0.0854 | 50% |
| Cs–Cl | 3.519 | 4 | 0.0074 | 0.0149 | 0.0277 | 0.0409 | 0.0609 | 0.0811 | 49% |
| Cs–Cl | 3.524 | 2 | 0.0077 | 0.0159 | 0.0296 | 0.0439 | 0.0654 | 0.0870 | 52% |
| Cs–Cl | 3.534 | 2 | 0.0078 | 0.0161 | 0.0301 | 0.0445 | 0.0664 | 0.0883 | 50% |
| Cs–Cl | 3.539 | 2 | 0.0077 | 0.0161 | 0.0301 | 0.0445 | 0.0664 | 0.0883 | 47% |
| Cs–Cl | 3.543 | 2 | 0.0082 | 0.0182 | 0.0344 | 0.0510 | 0.0761 | 0.1013 | 48% |
| Cs–Cl | 3.578 | 2 | 0.0087 | 0.0199 | 0.0377 | 0.0559 | 0.0835 | 0.1111 | 44% |
| Cs–Cl | 3.607 | 2 | 0.0076 | 0.0164 | 0.0307 | 0.0454 | 0.0677 | 0.0901 | 38% |
| Cs–Cl | 3.615 | 2 | 0.0078 | 0.0170 | 0.0319 | 0.0473 | 0.0706 | 0.0939 | 38% |
| Cs–Cl | 3.619 | 2 | 0.0080 | 0.0175 | 0.0329 | 0.0488 | 0.0728 | 0.0969 | 38% |
| Cs–Cl | 3.622 | 2 | 0.0078 | 0.0169 | 0.0317 | 0.0470 | 0.0701 | 0.0932 | 35% |
| Cs–Cl | 3.629 | 2 | 0.0079 | 0.0173 | 0.0324 | 0.0481 | 0.0717 | 0.0954 | 34% |
| Cs–Cl | 3.637 | 2 | 0.0080 | 0.0178 | 0.0336 | 0.0497 | 0.0742 | 0.0988 | 33% |
| Cs–Cl | 3.648 | 2 | 0.0087 | 0.0204 | 0.0387 | 0.0574 | 0.0857 | 0.1141 | 32% |
| Cs–Cl | 3.649 | 2 | 0.0085 | 0.0194 | 0.0367 | 0.0545 | 0.0814 | 0.1083 | 30% |
| Cs–Cl | 3.667 | 2 | 0.0085 | 0.0196 | 0.0371 | 0.0551 | 0.0822 | 0.1095 | 27% |
| Cs–Cl | 3.675 | 2 | 0.0089 | 0.0212 | 0.0403 | 0.0599 | 0.0894 | 0.1190 | 28% |
| Cs–Cl | 3.677 | 2 | 0.0086 | 0.0200 | 0.0380 | 0.0564 | 0.0841 | 0.1120 | 26% |
| Cs–Cl | 3.680 | 2 | 0.0093 | 0.0227 | 0.0433 | 0.0644 | 0.0962 | 0.1280 | 31% |
| Cs–Cl | 3.685 | 2 | 0.0090 | 0.0217 | 0.0412 | 0.0612 | 0.0914 | 0.1217 | 28% |
| Cs–Cl | 3.686 | 2 | 0.0091 | 0.0219 | 0.0417 | 0.0620 | 0.0926 | 0.1232 | 29% |
| Cs–Cl | 3.687 | 2 | 0.0094 | 0.0238 | 0.0454 | 0.0676 | 0.1010 | 0.1344 | 28% |
| Cs–Cl | 3.694 | 2 | 0.0097 | 0.0248 | 0.0475 | 0.0706 | 0.1055 | 0.1404 | 27% |
| Cs–Cl | 3.698 | 2 | 0.0088 | 0.0206 | 0.0392 | 0.0582 | 0.0869 | 0.1157 | 29% |
| Cs–Cl | 3.706 | 2 | 0.0099 | 0.0253 | 0.0484 | 0.0721 | 0.1077 | 0.1434 | 25% |
| Cs–Cl | 3.708 | 2 | 0.0103 | 0.0268 | 0.0514 | 0.0765 | 0.1144 | 0.1524 | 27% |
| Cs–Cl | 3.713 | 2 | 0.0103 | 0.0274 | 0.0528 | 0.0786 | 0.1175 | 0.1565 | 23% |
| Cs–Cl | 3.714 | 2 | 0.0094 | 0.0232 | 0.0442 | 0.0657 | 0.0982 | 0.1308 | 30% |
| Cs–Cl | 3.718 | 2 | 0.0100 | 0.0262 | 0.0503 | 0.0749 | 0.1120 | 0.1491 | 24% |
| Cs–Cl | 3.720 | 2 | 0.0092 | 0.0224 | 0.0427 | 0.0635 | 0.0948 | 0.1262 | 26% |
| Cs–Cl | 3.724 | 2 | 0.0101 | 0.0258 | 0.0496 | 0.0737 | 0.1102 | 0.1468 | 21% |
| Cs–Cl | 3.735 | 2 | 0.0107 | 0.0280 | 0.0539 | 0.0802 | 0.1199 | 0.1597 | 16% |
| Cs–Cl | 3.736 | 2 | 0.0105 | 0.0272 | 0.0523 | 0.0778 | 0.1163 | 0.1548 | 18% |
| Cs–Cl | 3.737 | 2 | 0.0100 | 0.0259 | 0.0497 | 0.0739 | 0.1105 | 0.1471 | 23% |
| Cs–Cl | 3.741 | 2 | 0.0104 | 0.0269 | 0.0516 | 0.0768 | 0.1148 | 0.1529 | 16% |
| Cs–Cl | 3.756 | 2 | 0.0112 | 0.0305 | 0.0588 | 0.0876 | 0.1310 | 0.1745 | 14% |
| Cs–Cl | 3.762 | 2 | 0.0108 | 0.0289 | 0.0556 | 0.0828 | 0.1238 | 0.1649 | 13% |
| Cs–Cl | 3.779 | 2 | 0.0136 | 0.0416 | 0.0811 | 0.1210 | 0.1811 | 0.2413 | 6% |
| Cs–Cl | 3.783 | 2 | 0.0139 | 0.0431 | 0.0842 | 0.1257 | 0.1881 | 0.2506 | 1% |
| Cs–Cl | 3.794 | 2 | 0.0117 | 0.0326 | 0.0631 | 0.0941 | 0.1408 | 0.1875 | 9% |
| Cs–Cl | 3.803 | 2 | 0.0132 | 0.0394 | 0.0767 | 0.1144 | 0.1713 | 0.2282 | 7% |
| Cs–Cl | 3.810 | 2 | 0.0132 | 0.0396 | 0.0772 | 0.1151 | 0.1723 | 0.2296 | 5% |
| Cs–Cl | 3.810 | 2 | 0.0121 | 0.0346 | 0.0671 | 0.1001 | 0.1497 | 0.1994 | 6% |
| Cs–Cl | 3.815 | 2 | 0.0151 | 0.0487 | 0.0952 | 0.1422 | 0.2129 | 0.2837 | −3% |
| Cs–Cl | 3.826 | 2 | 0.0149 | 0.0473 | 0.0926 | 0.1383 | 0.2070 | 0.2758 | −1% |
| Cs–Cl | 3.829 | 2 | 0.0130 | 0.0385 | 0.0749 | 0.1118 | 0.1673 | 0.2229 | 5% |
| Cs–Cl | 3.838 | 2 | 0.0143 | 0.0449 | 0.0877 | 0.1309 | 0.1960 | 0.2611 | −5% |
| Cs–Cl | 3.848 | 2 | 0.0115 | 0.0318 | 0.0615 | 0.0917 | 0.1372 | 0.1827 | 11% |
| Cs–Cl | 3.854 | 2 | 0.0160 | 0.0528 | 0.1035 | 0.1547 | 0.2317 | 0.3087 | −6% |
| Cs–Cl | 3.855 | 2 | 0.0165 | 0.0552 | 0.1084 | 0.1619 | 0.2425 | 0.3232 | −10% |
| Cs–Cl | 3.855 | 2 | 0.0142 | 0.0443 | 0.0866 | 0.1293 | 0.1935 | 0.2578 | −4% |
| Cs–Cl | 3.863 | 2 | 0.0136 | 0.0412 | 0.0803 | 0.1199 | 0.1794 | 0.2390 | 1% |
| Cs–Cl | 3.874 | 2 | 0.0119 | 0.0336 | 0.0650 | 0.0969 | 0.1450 | 0.1931 | 9% |
| Cs–Cl | 3.879 | 2 | 0.0123 | 0.0358 | 0.0694 | 0.1036 | 0.1549 | 0.2064 | 5% |
| Cs–Cl | 3.885 | 2 | 0.0123 | 0.0355 | 0.0690 | 0.1028 | 0.1539 | 0.2050 | 3% |
| Cs–Cl | 4.543 | 2 | 0.0117 | 0.0343 | 0.0664 | 0.0990 | 0.1481 | 0.1973 | −11% |
| Cs–Cl | 4.585 | 2 | 0.0110 | 0.0313 | 0.0605 | 0.0901 | 0.1348 | 0.1795 | −9% |
| Cs–Cl | 4.586 | 2 | 0.0122 | 0.0364 | 0.0707 | 0.1055 | 0.1579 | 0.2103 | −12% |
| Cs–Cl | 4.603 | 2 | 0.0128 | 0.0395 | 0.0769 | 0.1147 | 0.1716 | 0.2287 | −12% |
| Cs–Cl | 4.606 | 2 | 0.0113 | 0.0325 | 0.0628 | 0.0937 | 0.1401 | 0.1866 | −10% |
| Cs–Cl | 4.608 | 2 | 0.0113 | 0.0323 | 0.0625 | 0.0932 | 0.1394 | 0.1857 | −10% |
| Cs–Cl | 4.616 | 2 | 0.0121 | 0.0359 | 0.0696 | 0.1039 | 0.1554 | 0.2070 | −12% |
| Cs–Cl | 4.620 | 2 | 0.0117 | 0.0343 | 0.0664 | 0.0990 | 0.1482 | 0.1974 | −10% |
| Cs–Cl | 4.651 | 2 | 0.0128 | 0.0391 | 0.0761 | 0.1135 | 0.1699 | 0.2264 | −13% |
| Cs–Cl | 4.659 | 2 | 0.0116 | 0.0335 | 0.0649 | 0.0968 | 0.1447 | 0.1928 | −9% |
| Cs–Cl | 4.696 | 2 | 0.0110 | 0.0316 | 0.0611 | 0.0910 | 0.1361 | 0.1813 | −5% |
| Cs–Cl | 4.715 | 2 | 0.0116 | 0.0337 | 0.0653 | 0.0973 | 0.1456 | 0.1939 | −8% |
| Eu–Cl | 2.812 | 2 | 0.0029 | 0.0036 | 0.0053 | 0.0075 | 0.0108 | 0.0142 | 78% |
| Eu–Cl | 2.814 | 2 | 0.0029 | 0.0036 | 0.0054 | 0.0075 | 0.0109 | 0.0144 | 78% |
| Eu–Cl | 2.814 | 2 | 0.0030 | 0.0036 | 0.0054 | 0.0075 | 0.0109 | 0.0143 | 78% |
| Eu–Cl | 2.822 | 2 | 0.0028 | 0.0035 | 0.0053 | 0.0073 | 0.0106 | 0.0140 | 69% |
| Eu–Cl | 2.828 | 2 | 0.0032 | 0.0039 | 0.0059 | 0.0083 | 0.0120 | 0.0159 | 77% |
| Eu–Cl | 2.829 | 2 | 0.0028 | 0.0035 | 0.0053 | 0.0075 | 0.0108 | 0.0143 | 68% |
| Hg–Cl | 2.379 | 2 | 0.0021 | 0.0023 | 0.0032 | 0.0043 | 0.0061 | 0.0079 | 86% |
| Hg–Cl | 2.436 | 2 | 0.0025 | 0.0034 | 0.0053 | 0.0074 | 0.0108 | 0.0142 | 77% |
| Hg–Cl | 2.569 | 1 | 0.0034 | 0.0052 | 0.0087 | 0.0126 | 0.0185 | 0.0245 | 66% |
| Hg–Cl | 2.595 | 1 | 0.0038 | 0.0065 | 0.0113 | 0.0164 | 0.0242 | 0.0321 | 59% |
| Hg–Cl | 2.626 | 2 | 0.0033 | 0.0049 | 0.0082 | 0.0118 | 0.0173 | 0.0228 | 63% |
| Hg–Cl | 2.634 | 1 | 0.0035 | 0.0058 | 0.0099 | 0.0144 | 0.0212 | 0.0281 | 54% |
| Hg–Cl | 2.642 | 2 | 0.0034 | 0.0051 | 0.0085 | 0.0122 | 0.0180 | 0.0238 | 61% |
| Hg–Cl | 2.643 | 1 | 0.0035 | 0.0059 | 0.0100 | 0.0145 | 0.0214 | 0.0284 | 54% |
| Hg–Cl | 2.666 | 2 | 0.0043 | 0.0079 | 0.0140 | 0.0204 | 0.0303 | 0.0402 | 50% |
| Hg–Cl | 2.705 | 2 | 0.0046 | 0.0089 | 0.0161 | 0.0236 | 0.0351 | 0.0466 | 45% |
| Hg–Cl | 2.746 | 1 | 0.0038 | 0.0064 | 0.0112 | 0.0162 | 0.0239 | 0.0317 | 54% |
| Hg–Cl | 2.748 | 1 | 0.0037 | 0.0062 | 0.0106 | 0.0154 | 0.0227 | 0.0301 | 56% |
| Hg–Cl | 2.795 | 1 | 0.0053 | 0.0117 | 0.0216 | 0.0318 | 0.0474 | 0.0630 | 29% |
| Hg–Cl | 2.807 | 2 | 0.0044 | 0.0083 | 0.0149 | 0.0218 | 0.0323 | 0.0429 | 47% |
| Hg–Cl | 2.825 | 1 | 0.0048 | 0.0099 | 0.0180 | 0.0265 | 0.0394 | 0.0523 | 37% |
| Hg–Cl | 2.934 | 2 | 0.0049 | 0.0110 | 0.0203 | 0.0299 | 0.0444 | 0.0591 | 32% |
| Pb–Cl | 2.689 | 2 | 0.0029 | 0.0037 | 0.0058 | 0.0081 | 0.0118 | 0.0156 | 75% |
| Pb–Cl | 2.812 | 2 | 0.0037 | 0.0053 | 0.0089 | 0.0128 | 0.0188 | 0.0249 | 70% |
| Pb–Cl | 2.813 | 2 | 0.0033 | 0.0045 | 0.0072 | 0.0103 | 0.0150 | 0.0199 | 73% |
| Pb–Cl | 2.816 | 2 | 0.0038 | 0.0054 | 0.0090 | 0.0129 | 0.0190 | 0.0252 | 69% |
| Pb–Cl | 2.830 | 2 | 0.0034 | 0.0046 | 0.0076 | 0.0108 | 0.0158 | 0.0209 | 72% |
| Pb–Cl | 3.115 | 2 | 0.0037 | 0.0068 | 0.0120 | 0.0174 | 0.0258 | 0.0342 | 46% |

Where a shell is narrow, a measurement sees its thermal σ² and the static variance of its lengths added together. By kind, and split at any gap of over 0.2 Å, these are:

| Pair | Contacts in the primitive cell | Mean length (Å) | Static variance (Å²) | Thermal σ² at 20 K (Å²) | At 300 K | Range of lengths (Å) | Range of σ² at 300 K |
| --- | --- | --- | --- | --- | --- | --- | --- |
| Ca–Cl | 12 | 2.686 | 0.0002 | 0.0036 | 0.0078 | 2.668 to 2.716 | 0.0069 to 0.0097 |
| Sr–Cl | 12 | 2.831 | 0.0005 | 0.0033 | 0.0082 | 2.809 to 2.861 | 0.0072 to 0.0096 |
| Cs–Cl from 3.50 Å | 120 | 3.699 | 0.0129 | 0.0102 | 0.0770 | 3.500 to 3.885 | 0.0378 to 0.1619 |
| Cs–Cl from 4.54 Å | 24 | 4.624 | 0.0022 | 0.0118 | 0.0998 | 4.543 to 4.715 | 0.0901 to 0.1147 |
| Eu–Cl | 12 | 2.820 | 0.0000 | 0.0029 | 0.0076 | 2.812 to 2.829 | 0.0073 to 0.0083 |
| Hg–Cl | 24 | 2.664 | 0.0222 | 0.0038 | 0.0171 | 2.379 to 2.934 | 0.0043 to 0.0318 |
| Pb–Cl from 2.69 Å | 10 | 2.792 | 0.0027 | 0.0034 | 0.0110 | 2.689 to 2.830 | 0.0081 to 0.0129 |
| Pb–Cl from 3.12 Å | 2 | 3.115 | 0.0000 | 0.0037 | 0.0174 | 3.115 to 3.115 | 0.0174 to 0.0174 |

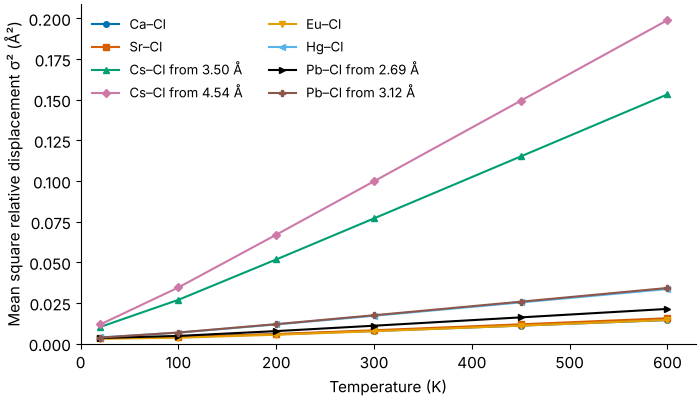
The mean σ² of each kind of near contact in ordering F4-1. A stiff bond has a small value that rises slowly.

#### Pair distribution

Every pair within 13.5 Å adds a Gaussian of variance σ² at its distance. With ρᵢⱼ(r) the pairs of two elements per Å and per atom, each counted from both of its atoms, ρ the atoms per Å³ and w an element's weight, G(r) = Σ wᵢ·wⱼ·ρᵢⱼ(r)/(⟨w⟩²·r) − 4πr·ρ. Here ρ = 1/31.832. For X-rays w is taken as the atomic number, and for neutrons it is the natural element's scattering length in pymatgen's table. At 300 K, in 1/Å²:

| r (Å) | X-rays | neutrons |
| --- | --- | --- |
| 1.20 | −0.47 | −0.47 |
| 1.30 | −0.51 | −0.51 |
| 1.40 | −0.55 | −0.55 |
| 1.50 | −0.59 | −0.59 |
| 1.60 | −0.63 | −0.63 |
| 1.70 | −0.67 | −0.67 |
| 1.80 | −0.71 | −0.71 |
| 1.90 | −0.75 | −0.75 |
| 2.00 | −0.79 | −0.79 |
| 2.10 | −0.83 | −0.83 |
| 2.20 | −0.86 | −0.85 |
| 2.30 | −0.74 | −0.68 |
| 2.40 | −0.49 | −0.33 |
| 2.50 | −0.41 | −0.21 |
| 2.60 | 0.02 | 0.39 |
| 2.70 | 0.65 | 1.15 |
| 2.80 | 0.97 | 1.38 |
| 2.90 | 0.20 | 0.42 |
| 3.00 | −0.68 | −0.61 |
| 3.10 | −0.90 | −0.90 |
| 3.20 | −0.85 | −0.87 |
| 3.30 | −0.66 | −0.66 |
| 3.40 | −0.36 | −0.22 |
| 3.50 | −0.04 | 0.44 |
| 3.60 | 0.20 | 1.20 |
| 3.70 | 0.26 | 1.79 |
| 3.80 | 0.12 | 1.95 |
| 3.90 | −0.15 | 1.65 |
| 4.00 | −0.44 | 1.05 |
| 4.10 | −0.61 | 0.36 |
| 4.20 | −0.55 | −0.24 |
| 4.30 | −0.19 | −0.63 |
| 4.40 | 0.38 | −0.81 |
| 4.50 | 0.94 | −0.86 |
| 4.60 | 1.33 | −0.87 |
| 4.70 | 1.47 | −0.89 |
| 4.80 | 1.33 | −0.95 |
| 4.90 | 0.93 | −1.05 |
| 5.00 | 0.39 | −1.10 |
| 5.10 | 0.01 | −1.03 |
| 5.20 | 0.11 | −0.78 |
| 5.30 | 0.66 | −0.38 |
| 5.40 | 1.04 | −0.14 |
| 5.50 | 0.66 | −0.15 |
| 5.60 | −0.15 | −0.15 |
| 5.70 | −0.64 | −0.05 |
| 5.80 | −0.58 | 0.22 |
| 5.90 | −0.21 | 0.70 |
| 6.00 | 0.17 | 1.20 |
| 6.10 | 0.39 | 1.51 |
| 6.20 | 0.39 | 1.53 |
| 6.30 | 0.22 | 1.32 |
| 6.40 | −0.07 | 0.97 |
| 6.50 | −0.40 | 0.57 |
| 6.60 | −0.72 | 0.19 |
| 6.70 | −0.99 | −0.14 |
| 6.80 | −1.19 | −0.41 |
| 6.90 | −1.32 | −0.61 |
| 7.00 | −1.39 | −0.75 |
| 7.10 | −1.39 | −0.81 |
| 7.20 | −1.31 | −0.77 |
| 7.30 | −1.06 | −0.58 |
| 7.40 | −0.53 | −0.24 |
| 7.50 | 0.27 | 0.19 |
| 7.60 | 1.01 | 0.51 |
| 7.70 | 1.18 | 0.54 |
| 7.80 | 0.72 | 0.32 |
| 7.90 | 0.14 | 0.14 |
| 8.00 | −0.14 | 0.18 |

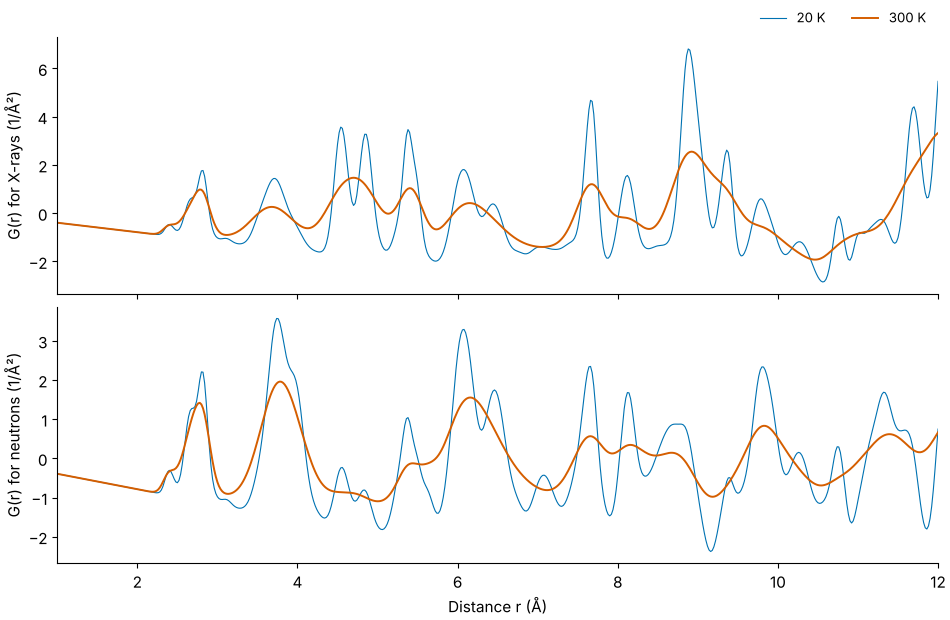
The reduced pair distribution function of ordering F4-1 at 20 and 300 K, weighted for X-rays and for neutrons. The peaks' widths come from harmonic vibration alone, with no instrument's blur.

#### Kinetic energies and isotopes

An atom's kinetic energy K is half of its share of every mode's energy, and its mean force constant is its mass times its mean square angular frequency. K exceeds the classical 3kT/2 by an amount that, when hot, goes as the force constant over the mass, so among one element's sites the stiffest draws the heavy isotopes most. Modes too soft to count elsewhere are given their classical energy here. For a nominal isotope one unit heavier than the element's mean mass m, whether or not it has one, ln β = (K/kT − 3/2)/(m + 1), to first order in the mass. For the first site below at 300 K that is (40.177/25.852 − 1.5)/(35.45 + 1) = 1.48×10⁻³. Between two phases at equilibrium the difference of their 1000 ln β is the vibrational part of the fractionation, per thousand. In the heaviest elements the nucleus's size matters more.

| Element | Atoms | Nearest neighbour (Å) | K at 20 K (meV) | K at 300 K | K at 600 K | Force constant (N/m) | 1000 ln β at 300 K | At 600 K |
| --- | --- | --- | --- | --- | --- | --- | --- | --- |
| Cl | 2 | 2.666 | 11.598 | 40.177 | 78.263 | 40 | 1.48 | 0.38 |
| Cl | 1 | 2.810 | 12.686 | 40.535 | 78.446 | 50 | 1.86 | 0.47 |
| Cl | 1 | 2.812 | 12.405 | 40.438 | 78.396 | 47 | 1.76 | 0.45 |
| Cl | 1 | 2.816 | 11.133 | 40.083 | 78.215 | 37 | 1.38 | 0.35 |
| Cl | 2 | 2.436 | 12.485 | 40.609 | 78.487 | 53 | 1.94 | 0.49 |
| Cl | 2 | 2.683 | 12.552 | 40.592 | 78.478 | 52 | 1.93 | 0.49 |
| Cl | 1 | 2.688 | 11.527 | 40.283 | 78.319 | 43 | 1.60 | 0.40 |
| Cl | 2 | 2.689 | 10.554 | 40.080 | 78.215 | 37 | 1.38 | 0.35 |
| Cl | 1 | 2.595 | 11.667 | 40.233 | 78.293 | 42 | 1.54 | 0.39 |
| Cl | 2 | 2.642 | 11.274 | 40.222 | 78.287 | 41 | 1.53 | 0.39 |
| Cl | 2 | 2.814 | 12.607 | 40.483 | 78.419 | 49 | 1.81 | 0.46 |
| Cl | 1 | 2.643 | 12.051 | 40.362 | 78.359 | 45 | 1.68 | 0.43 |
| Cl | 2 | 2.668 | 11.481 | 40.433 | 78.397 | 48 | 1.76 | 0.45 |
| Cl | 2 | 2.813 | 11.842 | 40.273 | 78.312 | 43 | 1.59 | 0.40 |
| Cl | 2 | 2.828 | 11.742 | 40.221 | 78.285 | 41 | 1.53 | 0.39 |
| Cl | 1 | 2.809 | 12.748 | 40.541 | 78.449 | 50 | 1.87 | 0.47 |
| Cl | 1 | 2.814 | 12.710 | 40.475 | 78.414 | 48 | 1.80 | 0.46 |
| Cl | 1 | 2.812 | 10.878 | 40.056 | 78.202 | 36 | 1.36 | 0.34 |
| Cl | 1 | 2.694 | 11.970 | 40.323 | 78.338 | 44 | 1.64 | 0.42 |
| Cl | 2 | 2.379 | 12.676 | 40.844 | 78.611 | 60 | 2.19 | 0.56 |
| Cl | 1 | 2.569 | 11.410 | 40.236 | 78.295 | 42 | 1.55 | 0.39 |
| Cl | 2 | 2.626 | 11.155 | 40.228 | 78.290 | 41 | 1.54 | 0.39 |
| Cl | 1 | 2.634 | 11.980 | 40.351 | 78.353 | 45 | 1.67 | 0.42 |
| Cl | 2 | 2.671 | 11.570 | 40.428 | 78.394 | 47 | 1.75 | 0.44 |
| Ca | 1 | 2.668 | 19.224 | 42.243 | 79.320 | 113 | 3.26 | 0.83 |
| Ca | 1 | 2.671 | 19.187 | 42.230 | 79.313 | 112 | 3.25 | 0.83 |
| Sr | 2 | 2.809 | 12.113 | 40.288 | 78.319 | 106 | 0.66 | 0.17 |
| Cs | 2 | 3.506 | 4.654 | 38.957 | 77.646 | 19 | 0.05 | 0.01 |
| Cs | 2 | 3.519 | 4.805 | 38.972 | 77.653 | 21 | 0.06 | 0.01 |
| Cs | 2 | 3.501 | 4.763 | 38.968 | 77.651 | 20 | 0.05 | 0.01 |
| Cs | 2 | 3.534 | 4.655 | 38.957 | 77.646 | 19 | 0.05 | 0.01 |
| Cs | 2 | 3.500 | 4.593 | 38.951 | 77.643 | 18 | 0.05 | 0.01 |
| Cs | 2 | 3.516 | 4.575 | 38.950 | 77.642 | 18 | 0.05 | 0.01 |
| Eu | 2 | 2.812 | 9.017 | 39.668 | 78.005 | 108 | 0.23 | 0.06 |
| Hg | 1 | 2.436 | 6.967 | 39.417 | 77.880 | 104 | 0.12 | 0.03 |
| Hg | 1 | 2.595 | 6.983 | 39.292 | 77.814 | 82 | 0.10 | 0.02 |
| Hg | 1 | 2.379 | 7.078 | 39.531 | 77.940 | 123 | 0.14 | 0.04 |
| Hg | 1 | 2.569 | 6.949 | 39.296 | 77.817 | 83 | 0.10 | 0.03 |
| Pb | 2 | 2.689 | 6.971 | 39.296 | 77.816 | 86 | 0.10 | 0.02 |

### Limits

As a test, six supercells were drawn from the harmonic phonons' own distribution of displacements, with zero-point motion. This is the rms force that the harmonic constants miss in them, as a share of the whole, at the first of 100, 300 and 600 K where it passes 40%. The test's supercell is smaller than the phonons', and has harmonic constants of its own. A large share need not shift an element's mean frequency much.

| T (K) | All atoms of ordering F4-1 | Cl | Ca | Sr | Cs | Eu | Hg | Pb |
| --- | --- | --- | --- | --- | --- | --- | --- | --- |
| 300 | 56% | 54% | 32% | 29% | 75% | 29% | 60% | 37% |

Ordering F4-49 gives no value. In the learned potential 0.36% of its harmonic modes are imaginary beyond 0.3i THz, down to 0.57i THz, in a supercell of 1260 atoms. Most of those modes are interpolated between the supercell's own wave vectors. At q = (−1/5, 2/5, 2/5) in the conventional cell's reciprocal axes, interpolation gives 0.57i THz, and a supercell that holds that wave vector gives 0.56i THz. So the structure may distort when cold. Values that start from harmonic phonons are given only where that share is at most 0.3%. Thermal motion may still hold the structure, which only dynamics can show. The motion is harmonic, so the peaks are symmetric. These values have no error bar of their own. The potential has no spins, so magnetic order, its heat capacity and its coupling to the lattice are left out. In ordering F4-1 56% of the rms force at 300 K isn't harmonic, so its values at that temperature and above are rough. No separate long-range electric term is added to the phonons, so the splitting of longitudinal from transverse optical modes is missing at Γ and rough near it. Neutrons are strongly absorbed by natural Eu and Hg, and that absorption is left out.
